# Simulated properties of SrVPo3, polymorph S52

The nominal charges in SrVPo3 are Sr +2, V +4 and Po -2. A structure search gave the polymorphs and their orderings their names. PET-MAD and PET-OMat are open learned potentials, and are named wherever they're used. Our DFT code, like VASP, is a plane-wave DFT code. These logs supplement a report on the compound, whose other calculations supply the inputs that aren't derived here.

S52, an ordered state, as partly relaxed in r²SCAN+rVV10 with no U, in fractional coordinates:
P1; a 6.906, b 7.137, c 14.283, α 81.9, β 89.5, γ 84.6
Sr 0.877 0.756 0.367
Sr 0.398 0.667 0.622
Sr 0.888 0.187 0.608
Sr 0.375 0.244 0.386
V 0.596 0.251 0.990
V 0.423 0.909 0.014
V 0.634 0.595 0.955
V 0.310 0.503 0.035
Po 0.299 0.751 0.861
Po 0.579 0.617 0.157
Po 0.936 0.366 0.068
Po 0.736 0.410 0.801
Po 0.095 0.824 0.113
Po 0.809 0.935 0.938
Po 0.255 0.249 0.899
Po 0.456 0.135 0.161
Po 0.904 0.702 0.607
Po 0.375 0.734 0.383
Po 0.880 0.251 0.369
Po 0.385 0.158 0.622
Sr has 6 or 7 Po at 3.34–3.94 Å; V has 5 or 6 Po at 2.66–3.05 Å; V–V contacts of 2.48–2.80 Å; Po–Po contacts of 3.15 Å.
By those neighbours, the Sr polyhedra share corners, edges and faces with one another and form sheets; the V polyhedra share corners, edges and faces with one another and form sheets. All the bonds between cations and anions together form a three-dimensional network.

A calculation below may use another cell or other axes, or relax the structure again.

## Magnetism of SrVPo3, polymorph S52

These runs look for the magnetic ground state. They fix a Hubbard U, try several fillings of the open shells, and go on to compare spin orders where there are any to compare.

Starting structure, polymorph S52, from a relaxation in r²SCAN+rVV10 that didn't meet its tolerances
atoms  volume (Å³ an atom)
20     34.691

Our DFT code, linear response in r²SCAN+U, polymorph S52, in a first state, with U in = V 4.0 eV, cell repeated 1×1×1
Crystal: 20 atoms, lattice volume = 693.818 Å³
V (atom 0 and its equivalents): n₀ = 3.8544, χ₀ = -0.4202 eV⁻¹, χ = -0.1520 eV⁻¹, U = 4.229 eV
V (atom 1 and its equivalents): n₀ = 3.8253, χ₀ = -0.3908 eV⁻¹, χ = -0.1461 eV⁻¹, U = 4.303 eV
V (atom 2 and its equivalents): n₀ = 3.8346, χ₀ = -0.4310 eV⁻¹, χ = -0.1517 eV⁻¹, U = 4.310 eV
V (atom 3 and its equivalents): n₀ = 3.8647, χ₀ = -0.4501 eV⁻¹, χ = -0.1500 eV⁻¹, U = 4.465 eV

Our DFT code, linear response in r²SCAN+U, polymorph S52, in the lowest state of the search below, with U in = V 4.33 eV, cell repeated 1×1×1
Crystal: 20 atoms, lattice volume = 693.818 Å³
V (atom 0 and its equivalents): n₀ = 3.8437, χ₀ = -0.3845 eV⁻¹, χ = -0.1481 eV⁻¹, U = 4.189 eV
V (atom 1 and its equivalents): n₀ = 3.8259, χ₀ = -0.3793 eV⁻¹, χ = -0.1443 eV⁻¹, U = 4.312 eV
V (atom 2 and its equivalents): n₀ = 3.8287, χ₀ = -0.4041 eV⁻¹, χ = -0.1478 eV⁻¹, U = 4.335 eV
V (atom 3 and its equivalents): n₀ = 3.8674, χ₀ = -0.4397 eV⁻¹, χ = -0.1485 eV⁻¹, U = 4.487 eV



Occupation-matrix control in r²SCAN+U, polymorph S52, V with 1 electrons: 5 of 5 starts converged (the shell has 5 high-spin fillings), and the lowest 5 are listed
start            above lowest (eV an ion)  gap (eV)  moments (μB)
↑ x2-y2, ↓ none  0.0000                    0.00      V |m| 2.50 to 2.75 Po |m| 0.04 to 0.18
↑ yz, ↓ none     0.0000                    0.00      V |m| 2.50 to 2.75 Po |m| 0.04 to 0.18
↑ xz, ↓ none     0.0000                    0.00      V |m| 2.50 to 2.75 Po |m| 0.04 to 0.18
↑ xy, ↓ none     0.0020                    0.00      V |m| 2.52 to 2.77 Po |m| 0.01 to 0.15
↑ z2, ↓ none     0.0026                    0.00      V |m| 2.62 to 2.75 Po |m| 0.01 to 0.14

The routes to the ground state at that U, polymorph S52. Each is named for its start, which the run is free to leave. The fillings tried have the nominal charge's count of electrons, or one within an electron of it. Where none of them beat the state that the search began with, an element's lowest filling is that state's
route                          E (eV)         gap (eV)  moments (μB)
lowest of all                  -228748.284    0.0       V +2.62,-2.61,-2.31,+2.72 Po |m| 0.01 to 0.19
each element's lowest filling  -228747.71846  0.0       V +2.50,+2.61,+2.56,+2.75 Po |m| 0.04 to 0.18
Our code's search              -228748.284    0.0       V +2.62,-2.61,-2.31,+2.72 Po |m| 0.01 to 0.19
U-ramping                      not converged            none

The state that goes on, after relaxation of the cell and atoms in r²SCAN+U+D4, polymorph S52
state      atoms  volume (Å³ an atom)  space group  E (eV)         gap (eV)  moments (μB)
filling 1  20     35.855               P1           -228761.00903  0.0       V +2.77,+2.84,+2.80,+2.79

The primitive cell to which the supercells and wavevectors below refer, and its spins, polymorph S52
a =   6.8312  -0.2414   0.3424  (Å; length 6.844)
b =   0.4195   7.0145   0.0346  (Å; length 7.027)
c =   0.7449   1.9887  14.9751  (Å; length 15.125)
element  fractional position   moment (μB)
V        0.4884 0.2828 0.9654  +2.77
V        0.3350 0.8554 0.0132  +2.84
V        0.8533 0.5957 0.8490  +2.80
V        0.1376 0.4817 0.1748  +2.79

The order that is called the lowest from here on, polymorph S52
uudddduu in 100/010/002
By total energy a primitive cell, a run in another supercell lies below it, because the two supercells' parallel starts differ by more than its lead over that run. That can come from their k-meshes, or from a parallel start trapped in a higher state, which would flatter its supercell's orders, so this order may not be the lowest.

Heisenberg fit, E = −Σ J s·s′ over pairs of unit spins within 11.0 Å, polymorph S52: 54 orders, rms energy 62.590 meV, rms miss of an order that is left out 10.599 meV
pair  distance (Å)  pairs a cell  J (meV)         error (meV)
V–V   3.17–3.17     1             -32.809         1.381
V–V   3.53–3.54     2             -7.489          0.931
V–V   4.17–4.28     2             -2.246          0.991
V–V   4.62–4.62     1             5.978           1.346
V–V   4.84–4.84     1             3.347           1.344
V–V   5.17–5.17     1             1.120           1.246
V–V   5.41–5.42     2             0.228           0.863
V–V   5.80–5.99     2             -1.307          0.768
V–V   6.42–6.59     6             0.056           0.394
V–V   6.84–7.03     8             -0.357          0.208
V–V   7.08–7.08     1             not determined
V–V   7.28–7.28     1             not determined
V–V   7.61–7.61     1             not determined
V–V   7.89–7.89     1             not determined
V–V   8.45–8.45     1             not determined
V–V   8.69–8.82     3             not determined
V–V   8.93–8.93     1             not determined
V–V   9.46–9.62     6             not determined
V–V   9.69–9.81     6             not determined
V–V   9.93–10.10    7             not determined
V–V   10.22–10.34   2             not determined
V–V   10.43–10.63   4             not determined
V–V   10.92–10.92   2             not determined

Our DFT code, HSE06, polymorph S52, the lowest order, run in supercell 100/010/002
Crystal: 40 atoms, lattice volume = 1434.210 Å³
Magnetization: 0.0000 μB (380.0000 up, 380.0000 down)
Absolute magnetization: 27.2897 μB (∫|ρ↑−ρ↓|, with the PAW one-centre terms)
E sigma→0 (E₀):  -457200.511037 eV

Our DFT code, HSE06, polymorph S52, a rival (uddu in 100/010/001), run in supercell 100/010/002
Crystal: 40 atoms, lattice volume = 1434.210 Å³
Magnetization: -1.3333 μB (379.3333 up, 380.6667 down)
Absolute magnetization: 27.2934 μB (∫|ρ↑−ρ↓|, with the PAW one-centre terms)
E sigma→0 (E₀):  -457200.508815 eV

Classical Monte Carlo on the fitted couplings, without anisotropy, polymorph S52. Those that aren't determined keep the damped fit's own values. The order parameter m is the root of the spins' share in their strongest wavevector, and the other columns are the largest cell's. χ is from the net moment's mean square with nothing subtracted, so in a cell with a net moment it grows with the cell
T (K)  m, 288 spins  m, 1024 spins  m, 3456 spins  C (k_B a spin)  χ (μB/T a spin)  net moment / saturation  wavevector
2      0.672         0.687          0.420          1.12            0.151            0.007                    0.5 0 0
5      0.498         0.324          0.209          1.03            0.0982           0.008                    0.5 0 0.5
6.38   0.424         0.303          0.163          1.09            0.0878           0.009                    0.5 0 0.333

Peaks in that Monte Carlo, polymorph S52
spins  peak of m's variance (K)  maximum of smoothed C (K)  its height (k_B a spin)
288    5.02                      4.17                       1.04
1024   5.18                      5.54                       1.10
3456   3.1                       2 (the coldest run)        1.12
peak of m's variance for 8 sets of couplings drawn from the fit's errors, each cooled through half as many temperatures, 288 spins (K): 6.36, 14.32, 11.05, 16.68, 4.92, 18.12, 10.69, 7.05
their standard deviation (K): 4.9
m at the lowest temperature (2 K), from the smallest cell to the largest: 0.672, 0.687, 0.420
the largest cell's strongest wavevector at the 1 temperatures below the peak: 0.5 0 0 at 1
its highest m there: 0.420, too low to establish an order with one wavevector

The lowest order after its own relaxation in r²SCAN+U+D4, polymorph S52. A supercell has its own k-mesh, so this energy doesn't compare with the primitive cell's
state         atoms  volume (Å³ an atom)  space group  E (eV)         gap (eV)  moments (μB)
lowest order  40     35.853               P1           -457522.30364  0.0       V +2.77,+2.85,-2.81,-2.79,-2.77,-2.85,+2.81,+2.79



Our DFT code, the lowest of the runs with spin–orbit coupling, polymorph S52. Fully relativistic potentials give this energy a zero of its own.
r²SCAN+U gives a shell that isn't half full too little orbital moment, in an f shell by several times, so its orbital and total moments here are unreliable
Magnetization: |M| = 0.0000 μB,  M = (+0.0000, -0.0000, -0.0000) μB
E sigma→0 (E₀):  -455985.195382 eV
--- Hubbard shell moments (per corrected site; Tr N in electrons; μ in μ_B) ---
  shell 0 (V): Tr N=3.6085  μ_S=(-0.6281, +2.0550, +2.1704)  μ_L=(+0.0046, +0.0194, +0.0135)  μ=(-0.6235, +2.0744, +2.1839)
  shell 1 (V): Tr N=3.5762  μ_S=(-0.6408, +2.0921, +2.2094)  μ_L=(-0.0069, +0.0091, -0.0035)  μ=(-0.6477, +2.1012, +2.2059)
  shell 2 (V): Tr N=3.5091  μ_S=(+0.6399, -2.0740, -2.1907)  μ_L=(+0.0107, -0.0062, -0.0004)  μ=(+0.6506, -2.0802, -2.1911)
  shell 3 (V): Tr N=3.5241  μ_S=(+0.6321, -2.0589, -2.1886)  μ_L=(-0.0036, -0.0203, -0.0042)  μ=(+0.6285, -2.0792, -2.1928)
  shell 4 (V): Tr N=3.6085  μ_S=(+0.6281, -2.0550, -2.1704)  μ_L=(-0.0046, -0.0194, -0.0135)  μ=(+0.6235, -2.0744, -2.1839)
  (the other shells' lines are left out)

### Limits

An order is the lowest only among the collinear ones that were tried, and on the one state of the open shells that they started from. Any temperature is for classical spins with fitted couplings. For an open f shell that isn't half filled, those leave out the shell's large anisotropy, and the temperature is no prediction.

## Thermal expansion and heat capacity of polymorph S52

The potential here is PET-MAD (pet-mad-s v1.6.0), an open one that learned r²SCAN and covers these elements. It has no spin–orbit coupling, and no bar covers that. Po is given a mass of 208.98, and the heat and damage of radioactive decay are left out.

A harmonic crystal doesn't expand. A real one does because its frequencies change with strain, so that straining it can lower the phonons' free energy at the cost of some elastic energy. Two routes are taken. The first expands to first order about the static structure, which gives every direction. The second finds the least of the free energy over several volumes, which also gives the bulk modulus against temperature, but it keeps the static shape of the cell at each volume. Neither includes the change of frequency that the phonons' own amplitudes bring.

### Polymorph S52

The structure (P1, 20 atoms) was taken from DFT and relaxed again in PET-MAD, since phonons need a structure at rest in the forces that are used. Its volume went from 34.691 to 34.718 Å³ per atom, a change of 0.1%, and the furthest that an atom moved within the cell was 0.328 Å. The conventional cell is then a = 6.833, b = 7.110 and c = 14.488 Å, with α = 82.1°, β = 92.5° and γ = 85.8°.

The force constants come from moving each of the 20 atoms of the primitive cell by ±0.02 Å along three axes, in a supercell of 160 atoms whose shortest repeat is 18.9 Å. On a mesh of 12×12×6 wave vectors, which avoids Γ, the frequencies reach 8.34 THz and average 2.88 THz. The lowest is 0.09 THz, so none on this mesh is imaginary.

The softest interpolated modes were calculated again in supercells that hold their wave vectors, which are given in the conventional cell's reciprocal axes.

| q | Atoms in the supercell | Lowest mode as interpolated (THz) | Calculated directly (THz) |
| --- | --- | --- | --- |
| (0, 0, 1/6) | 120 | 0.06i | 0.08 |
| (0, 0, 1/2) | 40 | 0.07i | 0.20 |
| (0, 0, 1/3) | 60 | 0.08i | 0.16 |

The mesh's modes are spread as follows, per atom of the crystal. Each mode is divided among the elements by their shares of its kinetic energy.

| Frequency (THz) | All | V | Sr | Po |
| --- | --- | --- | --- | --- |
| 0.00 to 0.28 | 0.0061 | 0.0004 | 0.0007 | 0.0050 |
| 0.28 to 0.56 | 0.0426 | 0.0029 | 0.0033 | 0.0364 |
| 0.56 to 0.83 | 0.1157 | 0.0050 | 0.0116 | 0.0992 |
| 0.83 to 1.11 | 0.2076 | 0.0066 | 0.0263 | 0.1747 |
| 1.11 to 1.39 | 0.2712 | 0.0065 | 0.0349 | 0.2297 |
| 1.39 to 1.67 | 0.2743 | 0.0082 | 0.0265 | 0.2395 |
| 1.67 to 1.95 | 0.1993 | 0.0077 | 0.0215 | 0.1701 |
| 1.95 to 2.22 | 0.2440 | 0.0085 | 0.0537 | 0.1817 |
| 2.22 to 2.50 | 0.2723 | 0.0110 | 0.0888 | 0.1726 |
| 2.50 to 2.78 | 0.2171 | 0.0121 | 0.0324 | 0.1726 |
| 2.78 to 3.06 | 0.2367 | 0.0076 | 0.0826 | 0.1465 |
| 3.06 to 3.34 | 0.1539 | 0.0027 | 0.0815 | 0.0698 |
| 3.34 to 3.61 | 0.0763 | 0.0005 | 0.0626 | 0.0132 |
| 3.61 to 3.89 | 0.0973 | 0.0256 | 0.0484 | 0.0233 |
| 3.89 to 4.17 | 0.0354 | 0.0047 | 0.0245 | 0.0062 |
| 4.45 to 4.73 | 0.0260 | 0.0222 | 0.0001 | 0.0037 |
| 4.73 to 5.00 | 0.0240 | 0.0199 | 0.0000 | 0.0040 |
| 5.00 to 5.28 | 0.0009 | 0.0009 | 0.0000 | 0.0001 |
| 5.28 to 5.56 | 0.0553 | 0.0494 | 0.0001 | 0.0059 |
| 5.56 to 5.84 | 0.0438 | 0.0389 | 0.0000 | 0.0048 |
| 5.84 to 6.12 | 0.0250 | 0.0229 | 0.0000 | 0.0021 |
| 6.12 to 6.39 | 0.0750 | 0.0692 | 0.0001 | 0.0058 |
| 6.39 to 6.67 | 0.0764 | 0.0689 | 0.0001 | 0.0074 |
| 6.67 to 6.95 | 0.0604 | 0.0531 | 0.0000 | 0.0073 |
| 6.95 to 7.23 | 0.0590 | 0.0512 | 0.0000 | 0.0078 |
| 7.23 to 7.51 | 0.0542 | 0.0456 | 0.0000 | 0.0085 |
| 7.78 to 8.06 | 0.0146 | 0.0140 | 0.0000 | 0.0006 |
| 8.06 to 8.34 | 0.0354 | 0.0341 | 0.0000 | 0.0013 |

#### Heat capacity and entropy

With x = hν/kT, a mode adds k·x²eˣ/(eˣ − 1)² to the heat capacity, k[x/(eˣ − 1) − ln(1 − e⁻ˣ)] to the entropy, and hν/2 + kT ln(1 − e⁻ˣ) to the free energy. These are averaged over the mesh, and given per atom. The mean square frequency is 11.92 THz², which corresponds to a Debye temperature of (h/k)·√(5⟨ν²⟩/3) = 214 K.

| T (K) | Free energy (meV) | Energy (meV) | Entropy (k) | Cv (k) | Cv (J/(g K)) |
| --- | --- | --- | --- | --- | --- |
| 0 | 17.87 | 17.87 | 0.0000 | 0.0000 | 0.0000 |
| 30 | 17.27 | 19.04 | 0.6827 | 1.1455 | 0.0622 |
| 40 | 16.52 | 20.20 | 1.0663 | 1.5212 | 0.0826 |
| 50 | 15.44 | 21.63 | 1.4373 | 1.8009 | 0.0978 |
| 75 | 11.43 | 26.04 | 2.2610 | 2.2459 | 0.1220 |
| 100 | 5.80 | 31.17 | 2.9444 | 2.4947 | 0.1355 |
| 125 | −1.18 | 36.72 | 3.5184 | 2.6436 | 0.1436 |
| 150 | −9.30 | 42.52 | 4.0093 | 2.7376 | 0.1487 |
| 200 | −28.38 | 54.57 | 4.8131 | 2.8428 | 0.1544 |
| 250 | −50.54 | 66.95 | 5.4538 | 2.8962 | 0.1573 |
| 300 | −75.22 | 79.50 | 5.9848 | 2.9266 | 0.1589 |
| 350 | −102.01 | 92.15 | 6.4374 | 2.9455 | 0.1600 |
| 400 | −130.61 | 104.87 | 6.8316 | 2.9580 | 0.1606 |
| 450 | −160.81 | 117.64 | 7.1805 | 2.9666 | 0.1611 |
| 500 | −192.44 | 130.43 | 7.4934 | 2.9728 | 0.1614 |
| 600 | −259.42 | 156.09 | 8.0362 | 2.9810 | 0.1619 |
| 700 | −330.70 | 181.80 | 8.4962 | 2.9860 | 0.1622 |
| 800 | −405.67 | 207.55 | 8.8951 | 2.9892 | 0.1623 |
| 900 | −483.87 | 233.32 | 9.2473 | 2.9914 | 0.1625 |
| 1000 | −564.94 | 259.10 | 9.5626 | 2.9930 | 0.1625 |

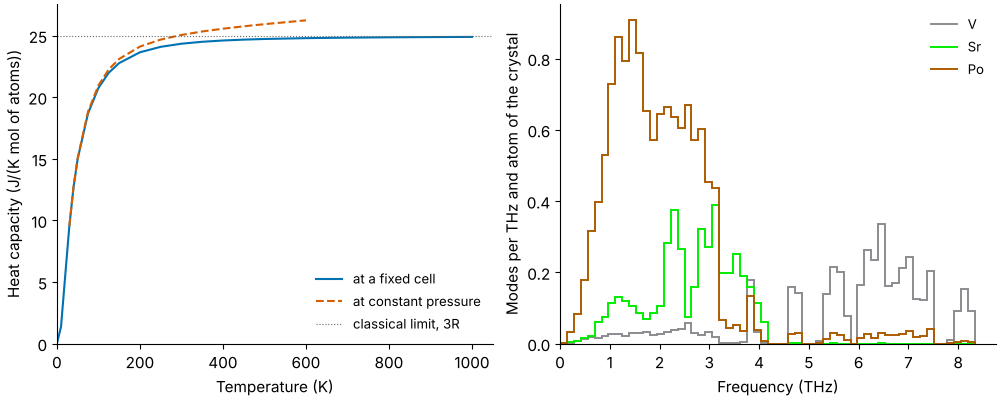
The lattice's heat capacity in S52 (left), and the density of the phonons from which it comes, divided among the elements by their shares of each mode's kinetic energy (right). The curve at constant pressure ends before the strain from warming passes 1.7% in the mean or 3% in one direction.

#### Stiffness

The cell was strained by ±0.6% in each of the six Voigt directions, with shears as engineering strains, and its atoms were relaxed each time. x, y and z are the Cartesian axes in which the conventional cell's unit vectors are a = (1.000, −0.010, −0.025), b = (0.084, 0.996, −0.001), c = (−0.017, 0.140, 0.990). Stresses are in GPa, and positive in tension.

| Strain | xx | yy | zz | yz | xz | xy | Energy (meV/atom) | Largest shift (Å) |
| --- | --- | --- | --- | --- | --- | --- | --- | --- |
| +xx | 0.409 | 0.111 | 0.043 | −0.003 | −0.008 | −0.010 | 0.269 | 0.016 |
| −xx | −0.441 | −0.115 | −0.044 | 0.003 | 0.008 | 0.011 | 0.283 | 0.015 |
| +yy | 0.112 | 0.358 | 0.077 | −0.004 | 0.009 | −0.006 | 0.235 | 0.018 |
| −yy | −0.115 | −0.369 | −0.078 | 0.005 | −0.010 | 0.007 | 0.239 | 0.017 |
| +zz | 0.041 | 0.075 | 0.168 | −0.012 | 0.000 | 0.006 | 0.111 | 0.020 |
| −zz | −0.047 | −0.080 | −0.191 | 0.006 | 0.000 | −0.005 | 0.121 | 0.020 |
| +yz | −0.003 | −0.005 | −0.012 | 0.037 | 0.000 | 0.000 | 0.025 | 0.016 |
| −yz | 0.002 | 0.004 | 0.005 | −0.037 | −0.002 | 0.002 | 0.024 | 0.016 |
| +xz | −0.008 | 0.010 | −0.001 | 0.002 | 0.021 | 0.000 | 0.014 | 0.017 |
| −xz | 0.008 | −0.010 | −0.001 | 0.000 | −0.024 | 0.001 | 0.015 | 0.017 |
| +xy | −0.011 | −0.006 | 0.006 | 0.000 | 0.000 | 0.079 | 0.051 | 0.007 |
| −xy | 0.009 | 0.006 | −0.006 | 0.001 | 0.000 | −0.077 | 0.050 | 0.007 |

Each column of the stiffness is the difference between two such stresses over 0.012. So C₁₁ = (0.409 − (−0.441))/0.012 = 70.8 GPa. Making the matrix symmetric and giving it the relaxed structure's symmetry changes no entry by more than 0.1 GPa.

| C (GPa) | xx | yy | zz | yz | xz | xy |
| --- | --- | --- | --- | --- | --- | --- |
| xx | 70.8 | 18.8 | 7.3 | −0.5 | −1.3 | −1.7 |
| yy | 18.8 | 60.6 | 12.9 | −0.8 | 1.6 | −1.0 |
| zz | 7.3 | 12.9 | 29.9 | −1.4 | 0.0 | 1.0 |
| yz | −0.5 | −0.8 | −1.4 | 6.2 | 0.2 | −0.2 |
| xz | −1.3 | 1.6 | 0.0 | 0.2 | 3.7 | 0.0 |
| xy | −1.7 | −1.0 | 1.0 | −0.2 | 0.0 | 13.0 |

Its least eigenvalue is 3.6 GPa, so it resists every strain. Its inverse is the compliance S, and one over the sum of S's upper left nine entries is the static bulk modulus under even pressure, 22.1 GPa.

#### Grüneisen parameters

The force constants were calculated again in each of the twelve strained cells. A mode with eigenvector e and angular frequency ω then has γᵢ = −⟨e|∂D/∂εᵢ|e⟩/(2ω²) = −∂ln ω/∂εᵢ, where D is the dynamical matrix, and its volume parameter is the mean of γ along x, y and z. The optical modes at Γ are these. Modes within 0.005 THz share their mean. No separate long-range electric term is added to the phonons, so the splitting of longitudinal from transverse optical modes is missing at Γ and rough near it.

| Mode | THz | Mostly | γ xx | γ yy | γ zz | γ volume |
| --- | --- | --- | --- | --- | --- | --- |
| 4 | 0.39 | Po 78% | 2.40 | 4.15 | 1.03 | 2.53 |
| 5 | 0.44 | Po 79% | 1.88 | 1.70 | 18.48 | 7.36 |
| 6 | 0.81 | Po 83% | 0.01 | −0.70 | 4.45 | 1.25 |
| 7 | 0.87 | Po 81% | −0.90 | 0.33 | 1.61 | 0.34 |
| 8 | 0.94 | Po 84% | 0.94 | 1.37 | 6.49 | 2.93 |
| 9 | 1.01 | Po 75% | 0.32 | −0.27 | 0.54 | 0.20 |
| 10 | 1.07 | Po 88% | 0.00 | 1.83 | 2.62 | 1.49 |
| 11 | 1.17 | Po 88% | 1.71 | −0.48 | 1.71 | 0.98 |
| 12 | 1.22 | Po 79% | −0.75 | 0.42 | 0.65 | 0.11 |
| 13 | 1.25 | Po 82% | 0.38 | 1.53 | 2.65 | 1.52 |
| 14 | 1.27 | Po 82% | 0.47 | 0.69 | 0.97 | 0.71 |
| 15 | 1.34 | Po 85% | 0.79 | 0.74 | 3.11 | 1.54 |
| 16 | 1.36 | Po 94% | 0.65 | 1.72 | 0.38 | 0.92 |
| 17 | 1.47 | Po 81% | 2.23 | 6.63 | 0.44 | 3.10 |
| 18 | 1.51 | Po 83% | 0.23 | 2.82 | 0.86 | 1.30 |
| 19 | 1.59 | Po 78% | −0.03 | 1.29 | 0.56 | 0.61 |
| 20 | 1.61 | Po 88% | 0.60 | 0.45 | 1.31 | 0.79 |
| 21 | 1.67 | Po 90% | 1.72 | 2.97 | 1.32 | 2.00 |
| 22 | 1.78 | Po 86% | 0.25 | 1.97 | 1.65 | 1.29 |
| 23 | 1.82 | Po 92% | 1.44 | 0.87 | −0.11 | 0.73 |
| 24 | 1.97 | Po 96% | 0.25 | 0.41 | 0.31 | 0.32 |
| 25 | 2.01 | Po 86% | 0.76 | 2.68 | 0.61 | 1.35 |
| 26 | 2.09 | Sr 57% | 0.30 | 8.67 | 0.47 | 3.14 |
| 27 | 2.15 | Sr 59% | −0.84 | 8.67 | 0.30 | 2.71 |
| 28 | 2.20 | Po 76% | −0.26 | 3.57 | 0.20 | 1.17 |
| 29 | 2.27 | Po 64% | 0.01 | 4.32 | 0.21 | 1.51 |
| 30 | 2.32 | Po 50% | 0.42 | 5.43 | 0.21 | 2.02 |
| 31 | 2.42 | Po 68% | 0.55 | 3.96 | 0.62 | 1.71 |
| 32 | 2.47 | Po 55% | 0.38 | 4.07 | 0.87 | 1.77 |
| 33 | 2.54 | Po 86% | 0.81 | 1.54 | 0.55 | 0.97 |
| 34 | 2.58 | Po 90% | 0.09 | 0.10 | 0.12 | 0.10 |
| 35 | 2.61 | Po 91% | 0.75 | −0.03 | 0.46 | 0.39 |
| 36 | 2.76 | Po 96% | 1.13 | 1.08 | 0.30 | 0.84 |
| 37 | 2.81 | Po 94% | 0.64 | −0.17 | 0.74 | 0.40 |
| 38 | 2.86 | Po 66% | 0.20 | −0.19 | 1.57 | 0.52 |
| 39 | 2.90 | Po 57% | 0.28 | 0.31 | 1.64 | 0.74 |
| 40 | 2.93 | Sr 51% | −0.26 | 0.65 | 1.49 | 0.63 |
| 41 | 3.02 | Po 56% | 1.85 | 0.73 | 0.64 | 1.07 |
| 42 | 3.05 | Sr 60% | 6.46 | 0.38 | 0.17 | 2.34 |
| 43 | 3.10 | Sr 72% | 7.39 | 0.18 | −0.07 | 2.50 |
| 44 | 3.16 | Sr 54% | 3.40 | 0.55 | 0.74 | 1.56 |
| 45 | 3.18 | Po 61% | 4.19 | 0.62 | 0.44 | 1.75 |
| 46 | 3.26 | Sr 74% | 6.44 | 0.32 | 0.16 | 2.31 |
| 47 | 3.28 | Sr 58% | 0.41 | 0.65 | 1.74 | 0.93 |
| 48 | 3.44 | Sr 69% | −0.35 | 0.37 | 1.16 | 0.39 |
| 49 | 3.85 | V 64% | 1.23 | 2.37 | −0.35 | 1.08 |
| 50 | 4.84 | V 81% | 1.03 | 0.12 | 0.44 | 0.53 |
| 51 | 5.32 | V 93% | 0.23 | 0.36 | 0.22 | 0.27 |
| 52 | 5.59 | V 88% | 0.89 | −0.30 | 0.36 | 0.31 |
| 53 | 6.24 | V 90% | 0.20 | −0.33 | 0.25 | 0.04 |
| 54 | 6.29 | V 94% | 0.10 | −0.34 | 0.16 | −0.03 |
| 55 | 6.46 | V 91% | 0.93 | −0.42 | 0.09 | 0.20 |
| 56 | 6.82 | V 88% | 0.16 | 0.02 | 0.44 | 0.21 |
| 57 | 6.89 | V 88% | 0.75 | 0.12 | 0.43 | 0.43 |
| 58 | 7.01 | V 88% | 1.14 | 0.88 | 0.17 | 0.73 |
| 59 | 7.37 | V 83% | 0.10 | −0.24 | 0.69 | 0.19 |
| 60 | 8.35 | V 96% | 0.33 | −0.48 | −0.24 | −0.13 |

Over the whole mesh, with the branches numbered by frequency at each wave vector:

| Branch | Range (THz) | Mean γ | Its standard deviation | Heat capacity at 300 K (k) | Mostly |
| --- | --- | --- | --- | --- | --- |
| 1 | 0.09 to 0.67 | 3.78 | 2.09 | 0.997 | Po 90% |
| 2 | 0.15 to 0.93 | 1.99 | 0.78 | 0.999 | Po 89% |
| 3 | 0.23 to 0.99 | 2.31 | 0.98 | 0.999 | Po 83% |
| 4 | 0.38 to 1.03 | 2.26 | 0.89 | 0.998 | Po 82% |
| 5 | 0.44 to 1.09 | 2.23 | 1.01 | 0.998 | Po 83% |
| 6 | 0.74 to 1.13 | 1.85 | 0.73 | 0.998 | Po 85% |
| 7 | 0.86 to 1.16 | 1.39 | 0.48 | 0.998 | Po 84% |
| 8 | 0.90 to 1.22 | 1.45 | 0.50 | 0.997 | Po 83% |
| 9 | 1.03 to 1.30 | 1.44 | 0.51 | 0.997 | Po 85% |
| 10 | 1.07 to 1.35 | 1.43 | 0.37 | 0.997 | Po 85% |
| 11 | 1.13 to 1.39 | 1.43 | 0.39 | 0.997 | Po 86% |
| 12 | 1.19 to 1.44 | 1.27 | 0.38 | 0.996 | Po 85% |
| 13 | 1.23 to 1.50 | 1.54 | 0.39 | 0.996 | Po 86% |
| 14 | 1.27 to 1.55 | 1.42 | 0.35 | 0.996 | Po 87% |
| 15 | 1.30 to 1.59 | 1.43 | 0.33 | 0.995 | Po 87% |
| 16 | 1.36 to 1.66 | 1.51 | 0.42 | 0.995 | Po 87% |
| 17 | 1.44 to 1.72 | 1.36 | 0.56 | 0.995 | Po 88% |
| 18 | 1.49 to 1.82 | 1.33 | 0.39 | 0.994 | Po 87% |
| 19 | 1.56 to 1.87 | 1.24 | 0.38 | 0.994 | Po 87% |
| 20 | 1.60 to 1.97 | 1.50 | 0.42 | 0.993 | Po 83% |
| 21 | 1.64 to 2.01 | 1.52 | 0.41 | 0.993 | Po 83% |
| 22 | 1.71 to 2.05 | 1.56 | 0.54 | 0.993 | Po 84% |
| 23 | 1.78 to 2.07 | 1.28 | 0.49 | 0.992 | Po 84% |
| 24 | 1.91 to 2.10 | 1.25 | 0.55 | 0.992 | Po 83% |
| 25 | 2.01 to 2.14 | 1.05 | 0.60 | 0.991 | Po 83% |
| 26 | 2.11 to 2.21 | 1.44 | 0.64 | 0.990 | Po 74% |
| 27 | 2.14 to 2.23 | 1.80 | 0.55 | 0.990 | Po 59% |
| 28 | 2.18 to 2.29 | 1.67 | 0.44 | 0.989 | Po 61% |
| 29 | 2.23 to 2.34 | 1.60 | 0.42 | 0.989 | Po 63% |
| 30 | 2.25 to 2.42 | 1.84 | 0.42 | 0.988 | Po 55% |
| 31 | 2.30 to 2.49 | 1.72 | 0.50 | 0.988 | Po 59% |
| 32 | 2.34 to 2.54 | 1.30 | 0.44 | 0.987 | Po 68% |
| 33 | 2.38 to 2.57 | 1.02 | 0.44 | 0.987 | Po 76% |
| 34 | 2.42 to 2.64 | 0.75 | 0.30 | 0.986 | Po 85% |
| 35 | 2.48 to 2.71 | 0.77 | 0.25 | 0.986 | Po 85% |
| 36 | 2.61 to 2.76 | 0.55 | 0.18 | 0.985 | Po 89% |
| 37 | 2.69 to 2.83 | 0.67 | 0.15 | 0.984 | Po 72% |
| 38 | 2.73 to 2.89 | 0.74 | 0.19 | 0.983 | Po 54% |
| 39 | 2.80 to 2.95 | 1.01 | 0.21 | 0.983 | Po 52% |
| 40 | 2.86 to 3.00 | 0.74 | 0.25 | 0.982 | Po 73% |
| 41 | 2.92 to 3.03 | 1.04 | 0.26 | 0.981 | Po 66% |
| 42 | 2.96 to 3.12 | 1.38 | 0.47 | 0.980 | Po 51% |
| 43 | 3.02 to 3.15 | 1.50 | 0.31 | 0.980 | Sr 59% |
| 44 | 3.11 to 3.19 | 1.14 | 0.39 | 0.979 | Po 67% |
| 45 | 3.18 to 3.62 | 1.47 | 0.31 | 0.976 | Sr 80% |
| 46 | 3.24 to 3.87 | 1.19 | 0.37 | 0.974 | Sr 83% |
| 47 | 3.29 to 3.90 | 1.05 | 0.26 | 0.972 | Sr 67% |
| 48 | 3.46 to 4.04 | 0.79 | 0.26 | 0.971 | Sr 54% |
| 49 | 3.80 to 4.12 | 0.91 | 0.25 | 0.968 | Sr 46% |
| 50 | 4.63 to 4.84 | 0.41 | 0.10 | 0.954 | V 84% |
| 51 | 5.28 to 5.62 | 0.29 | 0.11 | 0.939 | V 90% |
| 52 | 5.45 to 5.78 | 0.43 | 0.19 | 0.935 | V 88% |
| 53 | 6.01 to 6.24 | 0.07 | 0.09 | 0.924 | V 91% |
| 54 | 6.19 to 6.31 | 0.12 | 0.06 | 0.920 | V 93% |
| 55 | 6.42 to 6.49 | 0.08 | 0.10 | 0.916 | V 92% |
| 56 | 6.53 to 6.82 | 0.40 | 0.13 | 0.910 | V 87% |
| 57 | 6.79 to 7.06 | 0.67 | 0.19 | 0.904 | V 88% |
| 58 | 6.97 to 7.26 | 0.34 | 0.19 | 0.899 | V 87% |
| 59 | 7.29 to 7.45 | 0.25 | 0.05 | 0.892 | V 84% |
| 60 | 7.89 to 8.34 | −0.22 | 0.05 | 0.870 | V 96% |

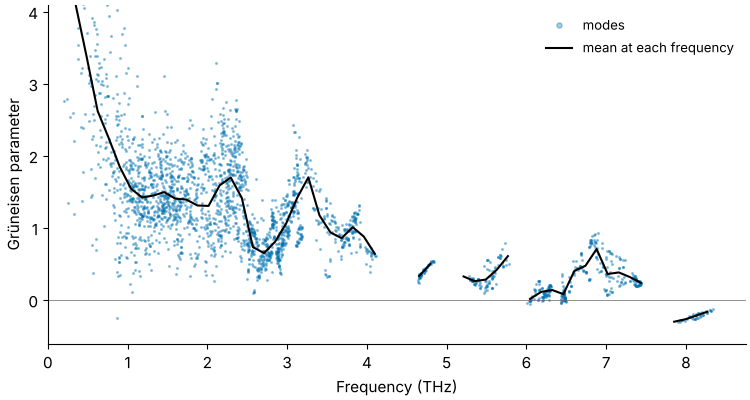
The volume Grüneisen parameters of 2,500 modes of S52 picked at random from the mesh, of which 15 lie outside the plot. A positive one softens as the crystal swells. Modes with a negative one hold 2.4% of the heat capacity at 300 K.

#### Expansion to first order

Warming at a fixed cell builds up a thermal pressure, positive in compression, whose slope with temperature is Σ c·γᵢ/V over the modes, where c is a mode's heat capacity. Letting the cell yield turns that into α = S·Σ c·γ/V. At 300 K, Cv = 2.9266 k per atom and V = 34.718 Å³ per atom, so Cv/V = 1.1639 MPa/K.

| Direction | γ, weighted by heat capacity | Thermal pressure's slope (MPa/K) | α (10⁻⁶/K) |
| --- | --- | --- | --- |
| xx | 1.215 | 1.415 | 13.06 |
| yy | 1.485 | 1.729 | 16.55 |
| zz | 0.934 | 1.087 | 28.68 |
| yz | 0.124 | 0.144 | 30.00 |
| xz | 0.199 | 0.231 | 57.46 |
| xy | −0.418 | −0.487 | −36.16 |

The first three add up to a volume coefficient of 58.3×10⁻⁶/K, and the shears are engineering strains. The tensor's principal values are −22.9, 30.5, 50.7×10⁻⁶/K. Zero-point motion alone swells the static cell by 0.26% in volume. The heat capacity at constant pressure adds T·V·α·C·α, which is 0.0856 k per atom at 300 K.

| T (K) | γ = αBV/Cv | α along a (10⁻⁶/K) | along b | along c | α volume | Volume over the static one (%) | Cp (J/(K mol of atoms)) |
| --- | --- | --- | --- | --- | --- | --- | --- |
| 30 | 1.621 | 3.64 | 5.36 | 23.92 | 33.38 | 0.312 | 9.550 |
| 40 | 1.471 | 5.31 | 8.20 | 26.03 | 40.22 | 0.349 | 12.696 |
| 50 | 1.385 | 6.68 | 9.98 | 27.34 | 44.81 | 0.392 | 15.046 |
| 75 | 1.266 | 8.91 | 12.04 | 29.17 | 51.08 | 0.513 | 18.812 |
| 100 | 1.205 | 10.11 | 12.78 | 30.12 | 54.02 | 0.644 | 20.948 |
| 125 | 1.170 | 10.79 | 13.09 | 30.68 | 55.60 | 0.782 | 22.251 |
| 150 | 1.149 | 11.21 | 13.25 | 31.02 | 56.54 | 0.922 | 23.098 |
| 200 | 1.126 | 11.67 | 13.38 | 31.41 | 57.54 | 1.207 | 24.099 |
| 250 | 1.115 | 11.90 | 13.43 | 31.60 | 58.02 | 1.496 | 24.669 |
| 300 | 1.108 | 12.03 | 13.46 | 31.71 | 58.29 | 1.787 | 25.045 |
| 350 | 1.104 | 12.11 | 13.48 | 31.78 | 58.46 | 2.079 | 25.325 |
| 400 | 1.102 | 12.16 | 13.49 | 31.83 | 58.57 | 2.372 | 25.552 |
| 450 | 1.100 | 12.20 | 13.49 | 31.86 | 58.64 | 2.665 | 25.746 |
| 500 | 1.099 | 12.23 | 13.50 | 31.88 | 58.70 | 2.958 | 25.920 |
| 600 | 1.097 | 12.26 | 13.50 | 31.91 | 58.77 | 3.546 | 26.231 |

Under 30 K the mesh is too coarse for the few modes that count. By 700 K the strain from warming has passed 1.7% in the mean or 3% in one direction, and a theory of first order gives no value.

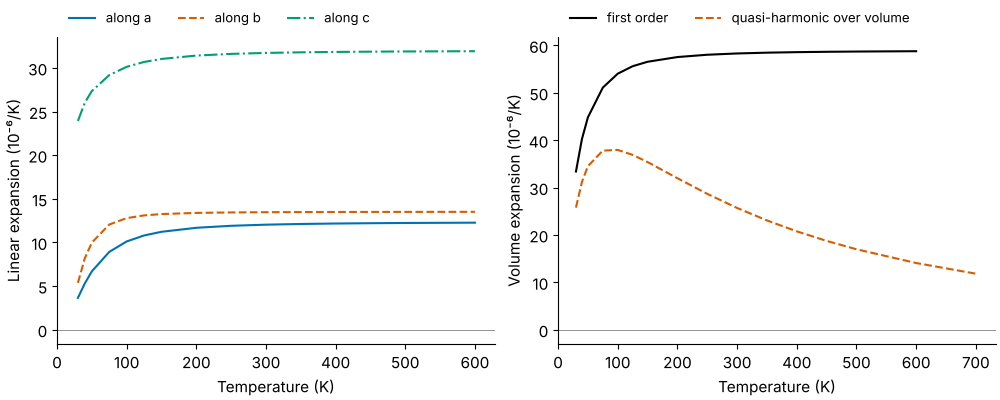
The coefficients of thermal expansion of S52, along the conventional cell's axes to first order (left) and of its volume (right). The first-order curves end before the strain from warming passes 1.7% in the mean or 3% in one direction. The quasi-harmonic curve ends where its least free energy leaves the volumes in the fit, or at 1,000 K.

#### The quasi-harmonic approximation over volume

At each of these volumes the cell's shape and the atoms were relaxed in the static potential, and the phonons were calculated again. Energies are in meV per atom, the static one being measured from the static minimum.

| Change (%) | Volume (Å³/atom) | Static energy | Static pressure (GPa) | Lowest mode (THz) | Mean (THz) | Phonons' free energy at 0 K | 300 K | 600 K | 900 K | In the fit |
| --- | --- | --- | --- | --- | --- | --- | --- | --- | --- | --- |
| 0.0 | 34.718 | 0.00 | 0.000 | 0.09 | 2.880 | 17.87 | −75.22 | −259.41 | −483.86 | yes |
| 1.0 | 35.065 | 0.23 | −0.205 | 0.07 | 2.865 | 17.77 | −75.76 | −260.48 | −485.46 | yes |
| 2.0 | 35.412 | 0.87 | −0.384 | 0.05 | 2.851 | 17.69 | −76.29 | −261.53 | −487.02 | yes |
| 3.5 | 35.933 | 2.31 | −0.514 | 0.10i | 2.856 | 17.72 | −76.00 | −260.93 | −486.12 | no |
| 5.0 | 36.454 | 3.55 | −0.522 | 0.17i | 2.849 | 17.67 | −76.48 | −261.88 | −487.53 | no |
| 7.0 | 37.148 | 6.41 | −0.797 | 0.17i | 2.821 | 17.50 | −77.29 | −263.47 | −489.90 | no |
| 9.5 | 38.016 | 11.30 | −0.972 | 0.25i | 2.789 | 17.30 | −78.81 | −266.47 | −494.38 | no |

The scan's 2 volumes below the static one aren't shown, and the fit uses 2 of them.

Modes that are imaginary or under 0.1 THz are left out of the sums, and take their entropy with them. So the fit uses the longest run of volumes round the static one in which a real lowest mode keeps a third of its frequency, the share that is left out changes by under 0.05%, the cell relaxed, and the results lie on smooth curves.

The static energy is fitted by a third-order Birch–Murnaghan curve, which gives the calculated pressures within 0.01 GPa, and the phonons' free energy by a parabola, which misses it at 300 K by at most 0.079 meV per atom. Their sum F is least at the equilibrium volume. There B = V·∂²F/∂V², α = (∂s/∂V)/B with s the entropy, and Cp = Cv + T·V·B·α².

| T (K) | Volume (Å³/atom) | B (GPa) | α volume (10⁻⁶/K) | The same to first order | Cp (J/(K mol of atoms)) |
| --- | --- | --- | --- | --- | --- |
| 0 | 34.8057 | 23.1 | 0.0 | 0.0 | 0.000 |
| 50 | 34.8397 | 23.6 | 34.5 | 44.8 | 15.027 |
| 75 | 34.8716 | 24.1 | 37.8 | 51.1 | 18.749 |
| 100 | 34.9050 | 24.7 | 37.9 | 54.0 | 20.834 |
| 125 | 34.9376 | 25.3 | 36.9 | 55.6 | 22.085 |
| 150 | 34.9692 | 25.9 | 35.4 | 56.5 | 22.876 |
| 200 | 35.0282 | 27.3 | 32.0 | 57.5 | 23.762 |
| 250 | 35.0813 | 28.7 | 28.7 | 58.0 | 24.211 |
| 300 | 35.1289 | 30.3 | 25.7 | 58.3 | 24.464 |
| 350 | 35.1716 | 31.8 | 23.1 | 58.5 | 24.618 |
| 400 | 35.2101 | 33.4 | 20.7 | 58.6 | 24.718 |
| 450 | 35.2448 | 35.1 | 18.7 | 58.6 | 24.784 |
| 500 | 35.2764 | 36.7 | 17.0 | 58.7 | 24.830 |
| 600 | 35.3309 | 40.1 | 14.1 | 58.8 | 24.886 |
| 700 | 35.3764 | 43.6 | 11.8 | none | 24.916 |

By 800 K the least free energy has left the volumes in the fit, and no value is given.

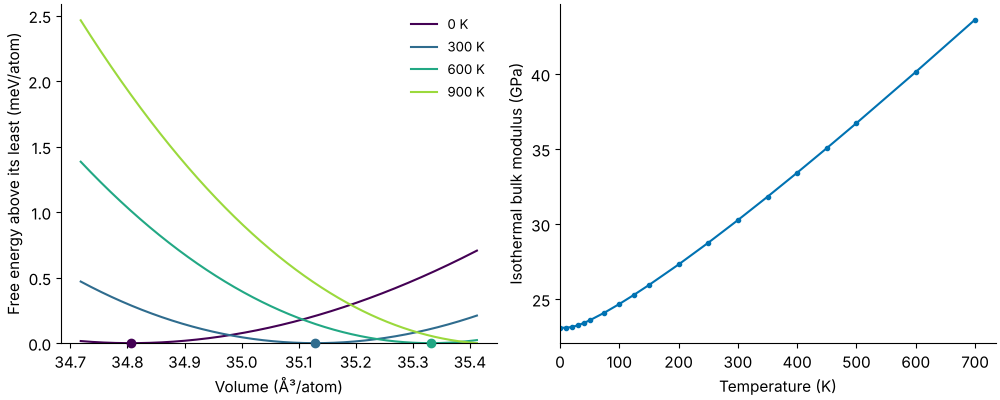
The fitted quasi-harmonic free energy of S52 against volume, each curve measured from its own lowest value, with a dot on each minimum that lies inside the range (left). The bulk modulus is the curvature at the minimum (right). Volumes below the static one aren't shown.

#### Error bars

The first-order calculation was repeated with a supercell of 80 atoms, a mesh of 8×8×4 and strains of ±1.0%. Its lowest mode is 0.02i THz. At 300 K the two runs give the following.

| Run | α along a (10⁻⁶/K) | along b | along c | α volume | γ = αBV/Cv | Static B (GPa) | Cp (J/(K mol of atoms)) | Entropy (J/(K mol of atoms)) |
| --- | --- | --- | --- | --- | --- | --- | --- | --- |
| Main | 12.03 | 13.46 | 31.71 | 58.29 | 1.11 | 22.13 | 25.05 | 49.76 |
| Repeated | 11.24 | 11.40 | 39.89 | 64.02 | 1.23 | 22.43 | 25.17 | 49.83 |

The fit over volume was repeated without an outer volume.

| Fit | B (GPa) | α volume (10⁻⁶/K) |
| --- | --- | --- |
| All volumes | 30.26 | 25.68 |
| Without the smallest | 31.19 | 24.63 |

The potential was tested against r²SCAN+rVV10 (with 2 of the cell's spins up and 2 down, and U = 2.20 eV on V, from the calculation of U) in a cell of 20 atoms of S52, at rest and with every atom moved at random by about 0.06 Å along each axis, one way and then the opposite way. The part of the forces that changes sign is harmonic, and the part that keeps its sign is anharmonic.

| Part | DFT's rms force (eV/Å) | The potential's over DFT's, by least squares | Rms miss |
| --- | --- | --- | --- |
| Harmonic | 0.3189 | 0.72 | 45% |
| Anharmonic | 0.0413 | 0.82 | 60% |

Scaling each set of constants to match DFT gives a further row. The expansion goes as the cubic constants over the square of the harmonic ones, γ as their plain ratio, B as the harmonic ones, and the entropy as −1.5R times their logarithm.

| Value | Source | Arithmetic | Change |
| --- | --- | --- | --- |
| Volume expansion, first order (10⁻⁶/K) | supercell, mesh and strain | 64.02 − 58.29 | 5.73 |
| Volume expansion, first order (10⁻⁶/K) | the two theories | 25.68 − 58.29 | −32.61 |
| Volume expansion, first order (10⁻⁶/K) | the overall force ratio to DFT | 58.29 × (0.72²/0.82 − 1) | −21.44 |
| Volume expansion, quasi-harmonic over volume (10⁻⁶/K) | the two theories | 58.29 − 25.68 | 32.61 |
| Volume expansion, quasi-harmonic over volume (10⁻⁶/K) | the fit's range | 24.63 − 25.68 | −1.05 |
| Volume expansion, quasi-harmonic over volume (10⁻⁶/K) | the overall force ratio to DFT | 25.68 × (0.72²/0.82 − 1) | −9.45 |
| Grüneisen parameter, αBV/Cv | supercell, mesh and strain | 1.23 − 1.11 | 0.12 |
| Grüneisen parameter, αBV/Cv | the two theories | −32.61 × 0.0190, which is BV/Cv in 10⁶ K | −0.62 |
| Grüneisen parameter, αBV/Cv | the overall force ratio to DFT | 1.11 × (0.72/0.82 − 1) | −0.14 |
| Cp (J/(K mol of atoms)) | supercell, mesh and strain | 25.17 − 25.05 | 0.12 |
| Cp (J/(K mol of atoms)) | the expansion's bar | 2 × 39.45/104.05 × 0.71, which is Cp − Cv; 104.05 is the sum of the principal expansions without their signs | 0.54 |
| Vibrational entropy (J/(K mol of atoms)) | supercell, mesh and strain | 49.83 − 49.76 | 0.07 |
| Vibrational entropy (J/(K mol of atoms)) | the overall force ratio to DFT | 1.5R × ln 0.72 | −4.10 |
| Static bulk modulus (GPa) | supercell, mesh and strain | 22.43 − 22.13 | 0.30 |
| Static bulk modulus (GPa) | the overall force ratio to DFT | 22.13 × (1/0.72 − 1) | 8.61 |
| Bulk modulus, quasi-harmonic over volume (GPa) | the fit's range | 31.19 − 30.26 | 0.93 |
| Bulk modulus, quasi-harmonic over volume (GPa) | the overall force ratio to DFT | 30.26 × (1/0.72 − 1) | 11.77 |

A value's bar is the root of the sum of the squares of its changes, and at least one in the last place that is printed.

### The polymorph's values

| At 300 K | Value | Error bar | The bar covers |
| --- | --- | --- | --- |
| Volume expansion, first order (10⁻⁶/K) | 58.3 | ±39.4 | supercell, mesh and strain; the two theories; the overall force ratio to DFT |
| Volume expansion, quasi-harmonic over volume (10⁻⁶/K) | 25.7 | ±34.0 | the two theories; the fit's range; the overall force ratio to DFT |
| Grüneisen parameter, αBV/Cv | 1.11 | ±0.65 | supercell, mesh and strain; the two theories; the overall force ratio to DFT |
| Cp (J/(K mol of atoms)) | 25.05 | ±0.55 | supercell, mesh and strain; the expansion's bar |
| Vibrational entropy (J/(K mol of atoms)) | 49.76 | ±4.10 | supercell, mesh and strain; the overall force ratio to DFT |
| Static bulk modulus (GPa) | 22.1 | ±8.6 | supercell, mesh and strain; the overall force ratio to DFT |
| Bulk modulus, quasi-harmonic over volume (GPa) | 30.3 | ±11.8 | the fit's range; the overall force ratio to DFT |
| Cp (J/(g K)) | 0.164 | ±0.004 | supercell, mesh and strain; the expansion's bar |
| Debye temperature of the hot limit, from the mean square frequency (K) | 214 | not calculated | nothing |

The linear expansion of S52 at 300 K, to first order and in 10⁻⁶/K, is:

| Run | Along a | Along b | Along c | Least principal value | Middle | Greatest |
| --- | --- | --- | --- | --- | --- | --- |
| Main | 12.0 | 13.5 | 31.7 | −22.9 | 30.5 | 50.7 |
| Repeated with other settings | 11.2 | 11.4 | 39.9 | −26.5 | 30.2 | 60.3 |

As a test, six supercells were drawn from the harmonic phonons' own distribution of displacements, with zero-point motion. This is the rms force that the harmonic constants miss in them, as a share of the whole, at the first of 100, 300 and 600 K where it passes 40%. A large share need not shift an element's mean frequency much.

| T (K) | All atoms of S52 | V | Sr | Po |
| --- | --- | --- | --- | --- |
| 300 | 41% | 49% | 37% | 33% |

No bar covers anharmonicity beyond the quasi-harmonic level or the functional's error. The test against DFT enters only as overall ratios of the forces in a fixed cell, and strains nothing, so the potential's error can be far over these bars, most of all in the bulk modulus. For these phonons DFT's structure of S52 was relaxed afresh in PET-MAD, which changed it by 0.1% in volume and up to 0.33 Å in an atom's place. The phonons are those of the result, which can differ from the search's structure too. With the force constants interpolated between the supercell's own wave vectors, S52 has imaginary modes down to 0.08i THz, which are left out of any sum that meets them. At q = (0, 0, 1/3) in the conventional cell's reciprocal axes, interpolation gives 0.08i THz, and a supercell that holds that wave vector gives 0.16 THz. So that mode is an artefact of the interpolation. The potential has no spins, so magnetic order, its heat capacity and its coupling to the lattice are left out. In S52 41% of the rms force at 300 K isn't harmonic, so its values at that temperature and above are rough. No separate long-range electric term is added to the phonons, so the splitting of longitudinal from transverse optical modes is missing at Γ and rough near it. Values above room temperature assume that the phase survives. The electrons' heat capacity is left out.

The quasi-harmonic bulk modulus rises on warming here, which is suspect. The scan over volume keeps the shape of least static energy at each volume, and not that of least free energy. In another structure, where that was tested by freeing all six strains, it had left the expansion above 300 K too low. So the quasi-harmonic values are rough, most of all when hot.

## Thermal conductivity of the lattice of polymorph S52

The potential here is PET-MAD (pet-mad-s v1.6.0), an open one that learned r²SCAN and covers these elements. It has no spin–orbit coupling, and no bar covers that. Po is given a mass of 208.98, and the heat and damage of radioactive decay are left out.

Phonons carry heat in two ways. Each mode travels as a particle until it is scattered, which gives κ = Σ c·v·v·τ/V from its heat capacity c, group velocity v and lifetime τ. Where branches lie closer together than their widths, heat also passes between them like a wave. That second part, the coherence, comes from the terms of the Green–Kubo formula that join two different branches at one wave vector, each weighted by a Lorentzian of their difference in frequency with the sum of their widths. It is negligible in simple crystals, but its share grows with temperature, and it can dominate in large or soft cells. Both need the modes' widths, and so the cubic part of the energy.

### Polymorph S52

The structure (20 atoms in the primitive cell) is at rest in the potential, and its harmonic constants come from a supercell of 160 atoms.

#### How anharmonic it is

Six supercells were drawn at each temperature from the harmonic phonons' own distribution of displacements, with zero-point motion and without modes under 0.3 THz. The measure is the rms of the force that the harmonic constants miss, over the rms of the whole force. Perturbation theory is taken here to be rough where that passes 0.4.

| T (K) | All atoms | V | Sr | Po |
| --- | --- | --- | --- | --- |
| 100 | 0.232 | 0.264 | 0.220 | 0.208 |
| 300 | 0.406 | 0.490 | 0.371 | 0.333 |
| 600 | 0.508 | 0.577 | 0.488 | 0.463 |

#### Third-order force constants

Each atom of the primitive cell was moved by ±0.03 Å along each axis, together with each atom within 6.94 Å of it, in a supercell of 100 atoms. That took 29,520 supercells. From the force F on a third atom, Φ = −[F(+,+) − F(+,−) − F(−,+) + F(−,−)]/(4h²), where h is the step. The constants were kept for the 18,032 ordered sets of three atoms, the first in the primitive cell, that all lie within that range of one another. They should not depend on the order of the three, and averaging over the orders changed them by 0.90%. They should also sum to zero over any one atom, since moving the whole crystal costs nothing. The cut-off breaks that rule slightly, and restoring it changed them by 2.86%.

#### Widths

A mode decays into two others, or merges with one, at a rate given by the golden rule, and its width is that rate over 2π. The sum runs over a mesh of 324 wave vectors, of which 163 are distinct, with tetrahedra for the conservation of energy. Natural isotopes add a width that doesn't depend on temperature. Widths here are full widths in THz, and a lifetime is τ = 1/(2π × width). These are the optical modes at Γ. The rule fails for a mode that is wider than its frequency, and overstates the isotopes' width in a flat branch. No separate long-range electric term is added to the phonons, so the splitting of longitudinal from transverse optical modes is missing at Γ and rough near it.

| Mode | THz | Width at 100 K | 300 K | 600 K | From isotopes | Lifetime at 300 K (ps) |
| --- | --- | --- | --- | --- | --- | --- |
| 4 | 0.39 | 0.0124 | 0.0385 | 0.0772 | 0.0000 | 4.14 |
| 5 | 0.44 | 0.0353 | 0.1081 | 0.2167 | 0.0000 | 1.47 |
| 6 | 0.81 | 0.0386 | 0.1211 | 0.2434 | 0.0000 | 1.31 |
| 7 | 0.87 | 0.0142 | 0.0447 | 0.0899 | 0.0000 | 3.56 |
| 8 | 0.94 | 0.0475 | 0.1476 | 0.2963 | 0.0000 | 1.08 |
| 9 | 1.01 | 0.0101 | 0.0317 | 0.0636 | 0.0000 | 5.02 |
| 10 | 1.07 | 0.0209 | 0.0658 | 0.1322 | 0.0000 | 2.42 |
| 11 | 1.17 | 0.0231 | 0.0712 | 0.1429 | 0.0000 | 2.23 |
| 12 | 1.22 | 0.0179 | 0.0551 | 0.1105 | 0.0000 | 2.89 |
| 13 | 1.25 | 0.0349 | 0.1083 | 0.2173 | 0.0000 | 1.47 |
| 14 | 1.27 | 0.0160 | 0.0500 | 0.1005 | 0.0000 | 3.18 |
| 15 | 1.34 | 0.0275 | 0.0841 | 0.1687 | 0.0000 | 1.89 |
| 16 | 1.36 | 0.0213 | 0.0666 | 0.1338 | 0.0000 | 2.39 |
| 17 | 1.47 | 0.1440 | 0.4552 | 0.9154 | 0.0000 | 0.350 |
| 18 | 1.51 | 0.0395 | 0.1244 | 0.2501 | 0.0000 | 1.28 |
| 19 | 1.59 | 0.0276 | 0.0868 | 0.1744 | 0.0000 | 1.83 |
| 20 | 1.61 | 0.0329 | 0.1023 | 0.2055 | 0.0000 | 1.56 |
| 21 | 1.67 | 0.0453 | 0.1414 | 0.2840 | 0.0000 | 1.13 |
| 22 | 1.78 | 0.0395 | 0.1224 | 0.2458 | 0.0000 | 1.30 |
| 23 | 1.82 | 0.0458 | 0.1417 | 0.2845 | 0.0000 | 1.12 |
| 24 | 1.97 | 0.0255 | 0.0797 | 0.1602 | 0.0000 | 2.00 |
| 25 | 2.01 | 0.0359 | 0.1100 | 0.2205 | 0.0000 | 1.45 |
| 26 | 2.09 | 0.0623 | 0.1914 | 0.3836 | 0.0002 | 0.831 |
| 27 | 2.15 | 0.0786 | 0.2396 | 0.4801 | 0.0003 | 0.663 |
| 28 | 2.20 | 0.1063 | 0.3247 | 0.6508 | 0.0001 | 0.490 |
| 29 | 2.27 | 0.0777 | 0.2381 | 0.4774 | 0.0003 | 0.667 |
| 30 | 2.32 | 0.0708 | 0.2136 | 0.4276 | 0.0005 | 0.743 |
| 31 | 2.42 | 0.0855 | 0.2601 | 0.5210 | 0.0002 | 0.611 |
| 32 | 2.47 | 0.0612 | 0.1871 | 0.3751 | 0.0004 | 0.849 |
| 33 | 2.54 | 0.0325 | 0.0991 | 0.1986 | 0.0000 | 1.61 |
| 34 | 2.58 | 0.0708 | 0.2142 | 0.4289 | 0.0000 | 0.743 |
| 35 | 2.61 | 0.0401 | 0.1235 | 0.2479 | 0.0000 | 1.29 |
| 36 | 2.76 | 0.0275 | 0.0827 | 0.1656 | 0.0000 | 1.92 |
| 37 | 2.81 | 0.0390 | 0.1174 | 0.2349 | 0.0001 | 1.36 |
| 38 | 2.86 | 0.0372 | 0.1106 | 0.2212 | 0.0008 | 1.43 |
| 39 | 2.90 | 0.0325 | 0.0968 | 0.1936 | 0.0006 | 1.63 |
| 40 | 2.93 | 0.0669 | 0.2004 | 0.4009 | 0.0006 | 0.792 |
| 41 | 3.02 | 0.0961 | 0.2919 | 0.5850 | 0.0002 | 0.545 |
| 42 | 3.05 | 0.0756 | 0.2286 | 0.4577 | 0.0004 | 0.695 |
| 43 | 3.10 | 0.0444 | 0.1308 | 0.2613 | 0.0013 | 1.20 |
| 44 | 3.16 | 0.0377 | 0.1115 | 0.2228 | 0.0008 | 1.42 |
| 45 | 3.18 | 0.0522 | 0.1559 | 0.3117 | 0.0003 | 1.02 |
| 46 | 3.26 | 0.0408 | 0.1186 | 0.2364 | 0.0010 | 1.33 |
| 47 | 3.28 | 0.0530 | 0.1564 | 0.3124 | 0.0002 | 1.02 |
| 48 | 3.44 | 0.0495 | 0.1446 | 0.2886 | 0.0004 | 1.10 |
| 49 | 3.85 | 0.3097 | 0.9196 | 1.8385 | 0.0001 | 0.173 |
| 50 | 4.84 | 0.0971 | 0.3063 | 0.6166 | 0.0000 | 0.520 |
| 51 | 5.32 | 0.2276 | 0.7003 | 1.4061 | 0.0001 | 0.227 |
| 52 | 5.59 | 0.1987 | 0.6202 | 1.2469 | 0.0001 | 0.257 |
| 53 | 6.24 | 0.0498 | 0.1546 | 0.3108 | 0.0001 | 1.03 |
| 54 | 6.29 | 0.0881 | 0.2543 | 0.5070 | 0.0002 | 0.625 |
| 55 | 6.46 | 0.0988 | 0.2790 | 0.5547 | 0.0003 | 0.570 |
| 56 | 6.82 | 0.0904 | 0.2511 | 0.4983 | 0.0000 | 0.634 |
| 57 | 6.89 | 0.0765 | 0.2115 | 0.4194 | 0.0001 | 0.752 |
| 58 | 7.01 | 0.2752 | 0.7541 | 1.4942 | 0.0001 | 0.211 |
| 59 | 7.37 | 0.1016 | 0.2699 | 0.5327 | 0.0003 | 0.589 |
| 60 | 8.35 | 0.3241 | 0.8064 | 1.5788 | 0.0000 | 0.197 |

Over the whole mesh at 300 K, with the branches numbered by frequency and the means weighted by heat capacity:

| Branch | Mean THz | Heat capacity (kJ/(m³ K)) | Mean speed (km/s) | Mean width (THz) | Particle conductivity (mW/(m K)) |
| --- | --- | --- | --- | --- | --- |
| 1 | 0.51 | 19.6 | 0.656 | 0.0733 | 14.1 |
| 2 | 0.66 | 19.8 | 0.767 | 0.0704 | 21.2 |
| 3 | 0.77 | 19.8 | 0.685 | 0.0755 | 12.0 |
| 4 | 0.83 | 19.9 | 0.649 | 0.0783 | 12.4 |
| 5 | 0.90 | 19.8 | 0.619 | 0.0885 | 11.9 |
| 6 | 0.99 | 19.8 | 0.466 | 0.0866 | 5.0 |
| 7 | 1.06 | 19.8 | 0.391 | 0.0896 | 3.1 |
| 8 | 1.11 | 19.8 | 0.405 | 0.0911 | 3.3 |
| 9 | 1.17 | 19.8 | 0.371 | 0.0880 | 2.7 |
| 10 | 1.21 | 19.8 | 0.376 | 0.1011 | 2.8 |
| 11 | 1.26 | 19.8 | 0.375 | 0.0989 | 2.5 |
| 12 | 1.32 | 19.8 | 0.373 | 0.0868 | 2.5 |
| 13 | 1.37 | 19.8 | 0.344 | 0.1103 | 1.6 |
| 14 | 1.42 | 19.8 | 0.334 | 0.1124 | 1.9 |
| 15 | 1.47 | 19.8 | 0.330 | 0.1196 | 1.9 |
| 16 | 1.52 | 19.8 | 0.324 | 0.1206 | 1.6 |
| 17 | 1.58 | 19.8 | 0.474 | 0.1294 | 3.8 |
| 18 | 1.64 | 19.8 | 0.401 | 0.1612 | 2.3 |
| 19 | 1.70 | 19.8 | 0.432 | 0.1592 | 2.5 |
| 20 | 1.75 | 19.8 | 0.563 | 0.1184 | 4.3 |
| 21 | 1.80 | 19.7 | 0.485 | 0.1403 | 3.5 |
| 22 | 1.86 | 19.7 | 0.556 | 0.1152 | 4.5 |
| 23 | 1.92 | 19.7 | 0.371 | 0.1156 | 1.9 |
| 24 | 2.00 | 19.7 | 0.313 | 0.1259 | 1.4 |
| 25 | 2.08 | 19.7 | 0.195 | 0.1370 | 0.4 |
| 26 | 2.16 | 19.7 | 0.189 | 0.1667 | 0.3 |
| 27 | 2.20 | 19.7 | 0.200 | 0.1859 | 0.3 |
| 28 | 2.23 | 19.7 | 0.251 | 0.1844 | 0.5 |
| 29 | 2.29 | 19.7 | 0.204 | 0.1889 | 0.3 |
| 30 | 2.34 | 19.7 | 0.244 | 0.1959 | 0.4 |
| 31 | 2.38 | 19.6 | 0.271 | 0.2096 | 0.5 |
| 32 | 2.44 | 19.6 | 0.265 | 0.1922 | 0.6 |
| 33 | 2.49 | 19.6 | 0.219 | 0.1538 | 0.5 |
| 34 | 2.55 | 19.6 | 0.245 | 0.2049 | 0.4 |
| 35 | 2.61 | 19.6 | 0.274 | 0.1917 | 0.7 |
| 36 | 2.69 | 19.6 | 0.193 | 0.1425 | 0.4 |
| 37 | 2.76 | 19.6 | 0.207 | 0.1452 | 0.4 |
| 38 | 2.81 | 19.6 | 0.209 | 0.1207 | 0.6 |
| 39 | 2.86 | 19.5 | 0.201 | 0.1197 | 0.5 |
| 40 | 2.91 | 19.5 | 0.146 | 0.1449 | 0.3 |
| 41 | 2.97 | 19.5 | 0.156 | 0.2512 | 0.2 |
| 42 | 3.04 | 19.5 | 0.211 | 0.1523 | 0.4 |
| 43 | 3.09 | 19.5 | 0.137 | 0.1385 | 0.2 |
| 44 | 3.15 | 19.5 | 0.140 | 0.1627 | 0.2 |
| 45 | 3.36 | 19.4 | 0.540 | 0.1675 | 2.4 |
| 46 | 3.53 | 19.4 | 0.854 | 0.2329 | 4.4 |
| 47 | 3.62 | 19.3 | 0.777 | 0.3270 | 3.3 |
| 48 | 3.75 | 19.3 | 0.693 | 0.4476 | 2.6 |
| 49 | 3.92 | 19.2 | 0.498 | 0.5587 | 1.2 |
| 50 | 4.73 | 19.0 | 0.279 | 0.6394 | 0.2 |
| 51 | 5.44 | 18.7 | 0.411 | 0.5510 | 0.4 |
| 52 | 5.62 | 18.6 | 0.392 | 0.5677 | 0.4 |
| 53 | 6.12 | 18.4 | 0.282 | 0.3770 | 0.3 |
| 54 | 6.27 | 18.3 | 0.131 | 0.3153 | 0.1 |
| 55 | 6.46 | 18.2 | 0.096 | 0.2757 | 0.0 |
| 56 | 6.66 | 18.1 | 0.342 | 0.3466 | 0.4 |
| 57 | 6.90 | 18.0 | 0.317 | 0.3870 | 0.3 |
| 58 | 7.10 | 17.9 | 0.388 | 0.4421 | 0.5 |
| 59 | 7.38 | 17.7 | 0.174 | 0.2813 | 0.1 |
| 60 | 8.13 | 17.3 | 0.482 | 0.6160 | 0.4 |

The heat capacity comes to 1.16 MJ/(m³ K), and the last column to 0.150 W/(m K). The mean mode moves at 0.37 km/s and has a width of 0.20 THz, against a mean spacing between branches of 8.34/60 = 0.14 THz. Weighted by the particle conductivity, the median speed is 1.01 km/s, the median lifetime 2.2 ps and the median mean free path 2.1 nm.

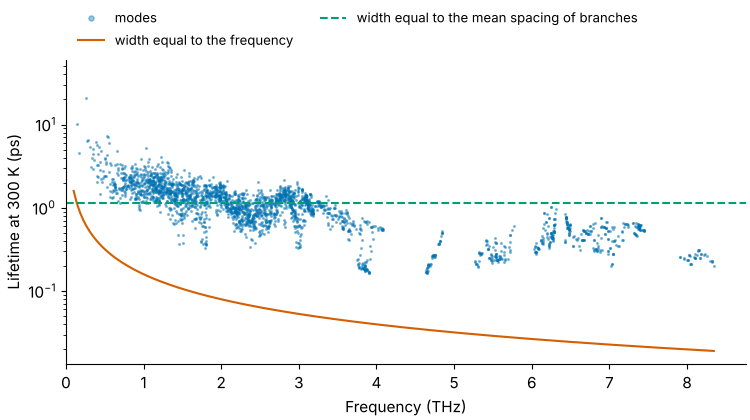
The lifetimes at 300 K of 2,500 modes of S52, picked at random from the mesh's distinct wave vectors. Modes below the dashed line overlap their neighbours, as do some above it where branches crowd. Below the solid line a mode would hardly oscillate, and none of those drawn lies there.

#### The conductivity

Conductivities are in W/(m K). x, y and z are the Cartesian axes in which the conventional cell's unit vectors are a = (1.000, −0.010, −0.025), b = (0.084, 0.996, −0.001), c = (−0.017, 0.140, 0.990).

| T (K) | xx | yy | zz | yz | xz | xy | Mean as particles | Mean between branches | Mean in total | Width ÷ frequency, capped at 100%, mean by heat capacity |
| --- | --- | --- | --- | --- | --- | --- | --- | --- | --- | --- |
| 50 | 1.710 | 0.939 | 0.141 | −0.015 | −0.041 | 0.017 | 0.870 | 0.060 | 0.930 | 1.2% |
| 100 | 0.989 | 0.554 | 0.098 | −0.006 | −0.025 | 0.005 | 0.442 | 0.105 | 0.547 | 2.5% |
| 150 | 0.740 | 0.434 | 0.090 | −0.003 | −0.019 | 0.002 | 0.297 | 0.124 | 0.421 | 3.8% |
| 200 | 0.611 | 0.374 | 0.088 | −0.002 | −0.016 | 0.002 | 0.224 | 0.134 | 0.358 | 5.1% |
| 300 | 0.478 | 0.312 | 0.092 | −0.001 | −0.013 | 0.001 | 0.150 | 0.144 | 0.294 | 7.7% |
| 400 | 0.409 | 0.279 | 0.097 | 0.000 | −0.011 | 0.001 | 0.112 | 0.149 | 0.262 | 10.2% |
| 500 | 0.365 | 0.258 | 0.102 | 0.000 | −0.010 | 0.000 | 0.090 | 0.152 | 0.242 | 12.8% |
| 600 | 0.335 | 0.243 | 0.107 | 0.000 | −0.009 | 0.000 | 0.075 | 0.154 | 0.228 | 15.3% |
| 750 | 0.304 | 0.227 | 0.114 | 0.000 | −0.007 | 0.000 | 0.060 | 0.155 | 0.215 | 19.2% |
| 900 | 0.282 | 0.214 | 0.120 | 0.000 | −0.006 | 0.000 | 0.050 | 0.156 | 0.206 | 23.0% |

At 300 K the principal values are 0.0911, 0.312 and 0.479, and the terms between branches give 49% of the mean. From 300 to 600 K the mean goes as T to the power −0.36, where particles with a classical heat capacity would give −1. The value at 50 K hangs on few modes, and is the least sure.

With the heat capacity C, the mean conductivity gives the diffusivity κ/C, which sets how fast a change of temperature spreads, and the effusivity √(κC), which sets how much heat a surface takes up.

| T (K) | κ (W/(m K)) | C (MJ/(m³ K)) | Diffusivity (mm²/s) | Effusivity (W √s/(m² K)) |
| --- | --- | --- | --- | --- |
| 100 | 0.547 | 0.992 | 0.551 | 740 |
| 300 | 0.294 | 1.16 | 0.253 | 580 |
| 600 | 0.228 | 1.19 | 0.193 | 520 |

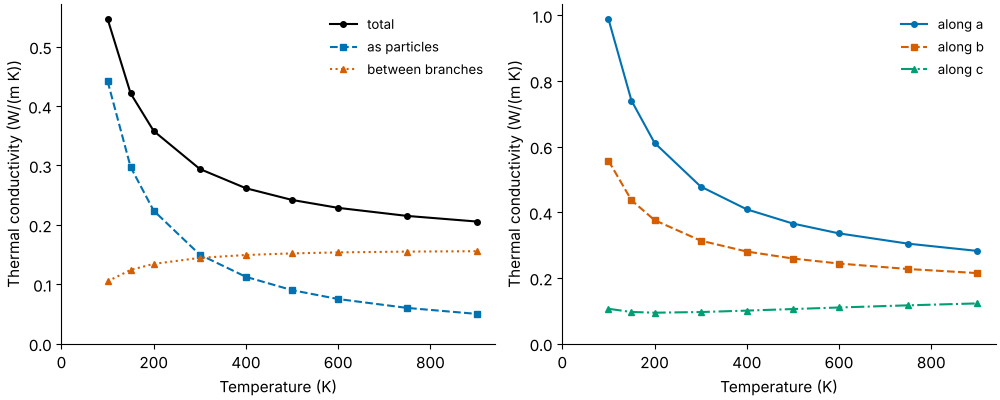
The lattice's thermal conductivity of S52, from the first run (on a mesh, with Lorentzian lines), as the mean over directions with its two parts (left), and in total along the conventional cell's axes (right).

#### Which phonons carry it

| Frequency (THz) | Particle conductivity at 300 K (mW/(m K)) |
| --- | --- |
| 0.00 to 0.42 | 18.7 |
| 0.42 to 0.83 | 46.5 |
| 0.83 to 1.25 | 24.7 |
| 1.25 to 1.67 | 17.6 |
| 1.67 to 2.09 | 17.4 |
| 2.09 to 2.50 | 3.4 |
| 2.50 to 2.92 | 3.2 |
| 2.92 to 3.34 | 3.4 |
| 3.34 to 3.76 | 9.1 |
| 3.76 to 4.17 | 2.6 |
| 4.17 to 4.59 | 0.0 |
| 4.59 to 5.01 | 0.2 |
| 5.01 to 5.42 | 0.2 |
| 5.42 to 5.84 | 0.6 |
| 5.84 to 6.26 | 0.3 |
| 6.26 to 6.68 | 0.3 |
| 6.68 to 7.09 | 0.6 |
| 7.09 to 7.51 | 0.5 |
| 7.51 to 7.93 | 0.0 |
| 7.93 to 8.35 | 0.4 |

| Mean free path up to (nm) | Share of the particle conductivity |
| --- | --- |
| 0.12 | 0.7% |
| 0.24 | 3.3% |
| 0.48 | 10.1% |
| 0.96 | 26.9% |
| 1.9 | 47.9% |
| 3.9 | 67.8% |
| 7.7 | 83.8% |
| 15 | 94.5% |

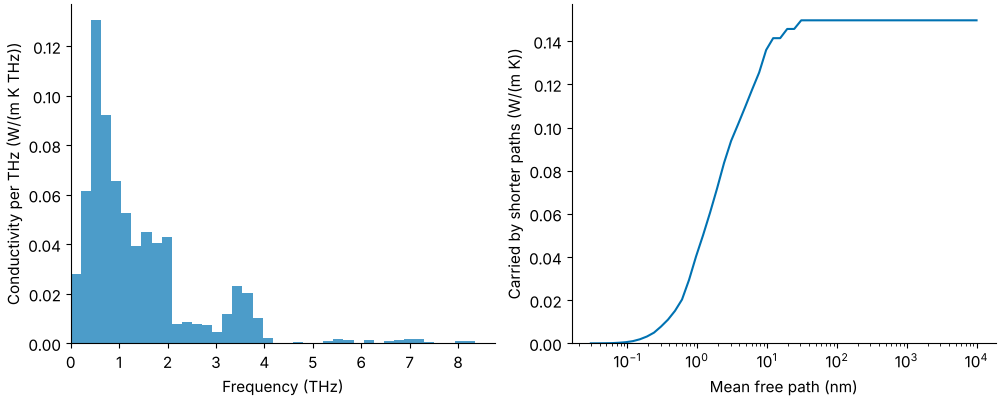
Which phonons of S52 carry the particle part of the conductivity at 300 K, by frequency (left) and accumulated over mean free path (right). Half of it comes from under 1.0 THz, and half from paths shorter than 2.1 nm.

Walls a distance L apart add a rate of about v/L to each mode. This is the mean conductivity with them, taking the terms between branches as unchanged, beside that of an isotopically pure crystal.

| T (K) | Large crystal | L = 10 nm | L = 30 nm | L = 100 nm | L = 1,000 nm | No isotopes |
| --- | --- | --- | --- | --- | --- | --- |
| 100 | 0.547 | 0.355 | 0.440 | 0.501 | 0.541 | 0.547 |
| 300 | 0.294 | 0.260 | 0.278 | 0.288 | 0.293 | 0.294 |
| 600 | 0.228 | 0.218 | 0.224 | 0.227 | 0.228 | 0.229 |

#### Convergence

At 300 K, as means over directions in W/(m K):

| Run | Wave vectors | Range of the constants (Å) | As particles | Between branches | Total |
| --- | --- | --- | --- | --- | --- |
| Main | 324 | 6.94 | 0.150 | 0.144 | 0.294 |
| Coarser mesh | 126 | 6.94 | 0.142 | 0.142 | 0.285 |
| Coarser mesh and shorter range | 126 | 5.69 | 0.156 | 0.142 | 0.297 |

The bar below also uses the test against r²SCAN+rVV10 that was made for the thermal expansion, in which the potential's harmonic forces were 0.72 times DFT's, and its anharmonic ones 0.82 times.

The runs' differences give an error bar on the mean at 300 K. Where the finer mesh gives more, what a mesh misses is taken to go as its spacing. The particle part goes as the harmonic constants to the power 3.5, over the square of the cubic ones, and the coherence roughly as the root of the harmonic ones. Scaling each set to match DFT's forces gives the last two rows.

| Source | Arithmetic | Change (W/(m K)) |
| --- | --- | --- |
| Mesh, carried on to an endless one | (0.294 − 0.285)/(∛(324/126) − 1) | 0.024 |
| Range of the constants | 0.297 − 0.285 | 0.012 |
| The potential against DFT, in the particle part | 0.150 × (0.82²/0.72^3.5 − 1) | 0.168 |
| The potential against DFT, in the coherence | 0.144 × (1/√0.72 − 1) | 0.026 |

The root of the sum of their squares is 0.172 W/(m K).

A finite mesh misses the longest sound waves, and relaxation times treat collisions that keep the crystal momentum as if they resisted the flow. Both tend to make the value too low, and leaving out four-phonon scattering and defects makes it too high.

### The polymorph's values

At 300 K the mean is 0.29 ± 0.17 W/(m K). That bar is the mean's alone, and covers the mesh and the range of the third-order constants, and the potential's difference from DFT. It doesn't cover the harmonic supercell's size, four-phonon scattering, the shift of frequencies with temperature or defects, which may matter more.

At 300 K S52 conducts 0.478, 0.314 and 0.0961 W/(m K) along its conventional axes a, b and c. Half of its particle part comes from mean free paths under 2.1 nm, and grains of 30 nm would bring the mean down to 0.278 W/(m K).

This is the lattice's part alone. If it is a metal, as in the DFT that relaxed it, the electrons carry heat too and scatter the phonons, and both are left out. For these phonons DFT's structure of S52 was relaxed afresh in PET-MAD, which changed it by 0.1% in volume and up to 0.33 Å in an atom's place. The phonons are those of the result, which can differ from the search's structure too. With the force constants interpolated between the supercell's own wave vectors, S52 has imaginary modes down to 0.08i THz, which are left out of any sum that meets them. At q = (0, 0, 1/3) in the conventional cell's reciprocal axes, interpolation gives 0.08i THz, and a supercell that holds that wave vector gives 0.16 THz. So that mode is an artefact of the interpolation. The potential has no spins, so magnetic order, its heat capacity and its coupling to the lattice are left out. In S52 41% of the rms force at 300 K isn't harmonic, so its values at that temperature and above are rough. No separate long-range electric term is added to the phonons, so the splitting of longitudinal from transverse optical modes is missing at Γ and rough near it. The values are for a perfect crystal, and assume that the phase survives at each temperature.



## Powder patterns and thermal motion of polymorph S52

DFT here is VASP in r²SCAN+rVV10.

The potential here is PET-MAD (pet-mad-s v1.6.0), an open one that learned r²SCAN and covers these elements. It has no spin–orbit coupling, and no bar covers that. Po is given a mass of 208.98, and the heat and damage of radioactive decay are left out.

A powder pattern is how a laboratory would recognise the phase. The lines' places follow from the cell by Bragg's law, λ = 2d sin θ, and their strengths from the structure factor F = Σ f·exp(−2π² g·U·g)·exp(2πi g·r), summed over the atoms. Here g is the reciprocal vector of length 1/d, r an atom's place, U its tensor of mean square displacements, and f its scattering strength. For X-rays f starts at the atomic number and falls with sin θ/λ, and for neutrons it's a fixed length, which doesn't grow with the atomic number. Both come from standard tables for neutral, natural atoms. The wavelength is set to λ = 1.5406 Å (copper Kα₁) throughout.

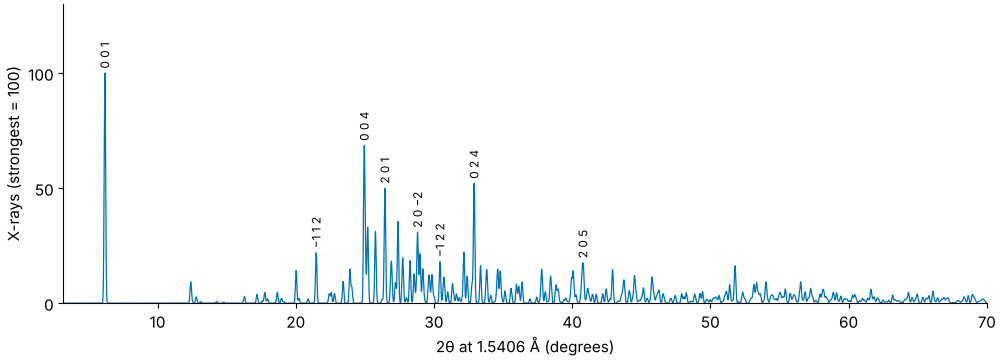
The calculated powder pattern of S52, for X-rays. Lines are given a full width of 0.12°, and some strong peaks are labelled, in the conventional cell of S52, by the reflection that adds the most at their top.

### Polymorph S52

DFT's static cell, in P1, has a = 6.906, b = 7.137 and c = 14.283 Å, with α = 81.9°, β = 89.5° and γ = 84.6°. The thermal strain comes from PET-MAD's phonons in twelve strained cells. To first order it is the elastic compliance times Σ E·γ/V, where E is a mode's energy with its zero-point part, γ its Grüneisen tensor and V the volume. At 300 K that gives 0.38%, 0.41% and 0.97% along a, b and c. The cell then has a = 6.935, b = 7.166 and c = 14.427 Å, with α = 81.3°, β = 88.7° and γ = 85.2°, which is 1.8% larger in volume. The fractional coordinates are left as DFT's.

#### Thermal motion

An atom of mass m has U = Σ E·e·e*/(m·ω²), averaged over the mesh's wave vectors and summed over the branches, where E is a mode's energy with its zero-point part and e the atom's part of its eigenvector. These come from PET-MAD's harmonic phonons, on a mesh of 12×12×6. A finite mesh misses a little of the longest waves' motion. At 300 K the distinct sites have the following, in Å², with B = 8π²U for the mean.

| Element and Wyckoff letter | x | y | z | Least U | Middle | Greatest | Mean U | B |
| --- | --- | --- | --- | --- | --- | --- | --- | --- |
| V a | 0.5963 | 0.2507 | 0.9904 | 0.0123 | 0.0154 | 0.0210 | 0.0162 | 1.28 |
| V a | 0.4229 | 0.9089 | 0.0140 | 0.0103 | 0.0118 | 0.0186 | 0.0136 | 1.07 |
| V a | 0.6335 | 0.5950 | 0.9548 | 0.0112 | 0.0172 | 0.0205 | 0.0163 | 1.29 |
| V a | 0.3100 | 0.5025 | 0.0353 | 0.0127 | 0.0165 | 0.0228 | 0.0173 | 1.37 |
| Sr a | 0.8771 | 0.7562 | 0.3670 | 0.0189 | 0.0261 | 0.0262 | 0.0237 | 1.88 |
| Sr a | 0.3980 | 0.6675 | 0.6216 | 0.0173 | 0.0205 | 0.0253 | 0.0210 | 1.66 |
| Sr a | 0.8882 | 0.1866 | 0.6084 | 0.0179 | 0.0253 | 0.0277 | 0.0236 | 1.87 |
| Sr a | 0.3753 | 0.2440 | 0.3862 | 0.0186 | 0.0226 | 0.0296 | 0.0236 | 1.86 |
| Po a | 0.2994 | 0.7509 | 0.8608 | 0.0132 | 0.0168 | 0.0251 | 0.0184 | 1.45 |
| Po a | 0.5788 | 0.6174 | 0.1573 | 0.0131 | 0.0148 | 0.0195 | 0.0158 | 1.25 |
| Po a | 0.9356 | 0.3660 | 0.0681 | 0.0130 | 0.0196 | 0.0253 | 0.0193 | 1.52 |
| Po a | 0.7361 | 0.4101 | 0.8012 | 0.0140 | 0.0224 | 0.0395 | 0.0253 | 2.00 |
| Po a | 0.0949 | 0.8236 | 0.1126 | 0.0119 | 0.0197 | 0.0271 | 0.0195 | 1.54 |
| Po a | 0.8095 | 0.9350 | 0.9385 | 0.0114 | 0.0126 | 0.0265 | 0.0168 | 1.33 |
| Po a | 0.2554 | 0.2490 | 0.8986 | 0.0124 | 0.0134 | 0.0230 | 0.0163 | 1.28 |
| Po a | 0.4562 | 0.1352 | 0.1608 | 0.0124 | 0.0158 | 0.0238 | 0.0173 | 1.37 |
| Po a | 0.9035 | 0.7021 | 0.6065 | 0.0159 | 0.0190 | 0.0264 | 0.0205 | 1.61 |
| Po a | 0.3753 | 0.7341 | 0.3826 | 0.0157 | 0.0199 | 0.0239 | 0.0198 | 1.56 |
| Po a | 0.8801 | 0.2510 | 0.3689 | 0.0165 | 0.0210 | 0.0277 | 0.0217 | 1.71 |
| Po a | 0.3852 | 0.1580 | 0.6223 | 0.0168 | 0.0221 | 0.0286 | 0.0225 | 1.78 |

| T (K) | Mean U of V | Mean U of Sr | Mean U of Po |
| --- | --- | --- | --- |
| 0 | 0.0023 | 0.0027 | 0.0016 |
| 100 | 0.0059 | 0.0081 | 0.0066 |
| 200 | 0.0108 | 0.0155 | 0.0130 |
| 300 | 0.0159 | 0.0230 | 0.0194 |
| 400 | 0.0210 | 0.0306 | 0.0259 |
| 600 | 0.0313 | 0.0458 | 0.0388 |
| 900 | 0.0469 | 0.0686 | 0.0581 |

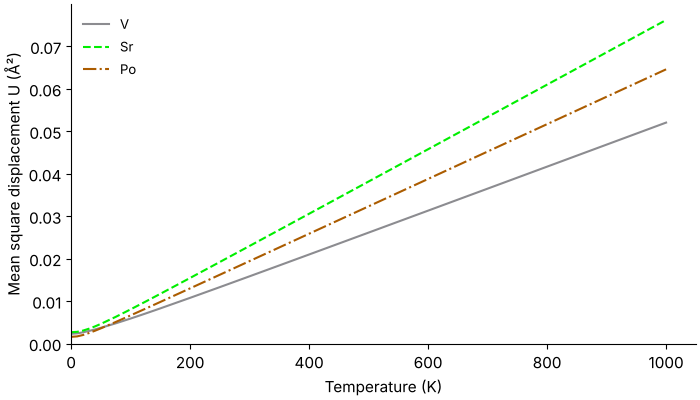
The harmonic mean square displacement along one direction in S52, averaged over directions and over each element's atoms. What remains at 0 K is zero-point motion.

#### The strongest X-ray line, worked through

For 0 0 1, d = 14.2619 Å, so 2θ = 6.19° and sin θ/λ = 0.0351 per Å. Each element's sum is over its atoms in the calculated cell of 20, and holds their phases and thermal factors.

| Element | f (electrons) | Sum, real part | Imaginary part |
| --- | --- | --- | --- |
| V | 22.59 | 3.922 | −0.032 |
| Sr | 37.38 | −2.918 | 0.075 |
| Po | 83.32 | 2.512 | 0.149 |

Adding f times each sum gives |F| = 189.4 electrons. The line's strength is |F|² times the number of equivalent reflections, 2, times the Lorentz and polarisation factor (1 + cos²2θ)/(sin²θ·cos θ) = 682.6.

#### Lines

From 2θ = 3.1° to 70°, 271 distinct reflections reach 1% of the strongest for X-rays. These are the 150 strongest. Reflections that overlap are listed apart.

| h k l | d (Å) | 2θ (°) | Equivalents | X-ray F (electrons) | X-ray strength (strongest = 100) |
| --- | --- | --- | --- | --- | --- |
| 0 0 1 | 14.2619 | 6.19 | 2 | 189.4 | 100.0 |
| 0 0 2 | 7.1309 | 12.40 | 2 | 115.8 | 9.2 |
| 1 0 0 | 6.9097 | 12.80 | 2 | 65.0 | 2.7 |
| 0 1 2 | 5.4391 | 16.28 | 2 | 85.2 | 2.9 |
| 1 1 0 | 5.1524 | 17.20 | 2 | 103.9 | 3.8 |
| 1 0 2 | 4.9898 | 17.76 | 2 | 118.8 | 4.7 |
| 1 −1 0 | 4.7490 | 18.67 | 2 | 119.7 | 4.3 |
| 1 1 2 | 4.4296 | 20.03 | 2 | 234.1 | 14.1 |
| −1 1 2 | 4.1335 | 21.48 | 2 | 313.1 | 21.9 |
| 1 1 −2 | 3.9621 | 22.42 | 2 | 140.5 | 4.0 |
| 1 0 3 | 3.9368 | 22.57 | 2 | 150.5 | 4.6 |
| 1 0 −3 | 3.8966 | 22.80 | 2 | 144.8 | 4.1 |
| 1 −1 2 | 3.7937 | 23.43 | 2 | 225.5 | 9.5 |
| 1 1 3 | 3.7174 | 23.92 | 2 | 286.6 | 14.7 |
| 0 1 −3 | 3.6964 | 24.06 | 2 | 196.9 | 6.8 |
| 0 0 4 | 3.5655 | 24.95 | 2 | 632.8 | 65.4 |
| 0 2 1 | 3.5527 | 25.04 | 2 | 300.3 | 14.6 |
| 0 2 0 | 3.5303 | 25.21 | 2 | 447.2 | 32.0 |
| 2 0 0 | 3.4548 | 25.77 | 2 | 451.9 | 31.2 |
| 0 2 2 | 3.3699 | 26.43 | 2 | 248.4 | 8.9 |
| 2 0 1 | 3.3662 | 26.46 | 2 | 540.7 | 42.2 |
| 0 2 −1 | 3.3136 | 26.88 | 2 | 272.6 | 10.4 |
| 1 1 −3 | 3.3065 | 26.94 | 2 | 283.8 | 11.2 |
| 1 2 1 | 3.2742 | 27.21 | 2 | 256.1 | 8.9 |
| 1 2 0 | 3.2528 | 27.40 | 2 | 514.5 | 35.5 |
| 1 −1 3 | 3.2141 | 27.73 | 2 | 372.8 | 18.1 |
| 2 1 0 | 3.2080 | 27.79 | 2 | 142.4 | 2.6 |
| 1 0 −4 | 3.1544 | 28.27 | 2 | 383.9 | 18.5 |
| 2 0 2 | 3.1227 | 28.56 | 2 | 319.8 | 12.5 |
| 1 1 4 | 3.1070 | 28.71 | 2 | 175.6 | 3.7 |
| 2 0 −2 | 3.0958 | 28.82 | 2 | 501.4 | 30.3 |
| 2 1 −1 | 3.0789 | 28.98 | 2 | 186.4 | 4.1 |
| 1 2 −1 | 3.0777 | 28.99 | 2 | 381.6 | 17.3 |
| −1 2 1 | 3.0561 | 29.20 | 2 | 340.7 | 13.6 |
| 2 1 2 | 3.0149 | 29.61 | 2 | 275.1 | 8.6 |
| 0 1 −4 | 3.0074 | 29.68 | 2 | 233.0 | 6.1 |
| 0 2 −2 | 2.9915 | 29.84 | 2 | 286.7 | 9.2 |
| −1 1 4 | 2.9874 | 29.89 | 2 | 191.1 | 4.1 |
| −2 1 1 | 2.9760 | 30.00 | 2 | 160.7 | 2.9 |
| −1 2 2 | 2.9346 | 30.44 | 2 | 410.9 | 18.1 |
| 2 −1 1 | 2.9118 | 30.68 | 2 | 244.2 | 6.3 |
| 1 −2 1 | 2.9054 | 30.75 | 2 | 275.0 | 7.9 |
| 1 2 3 | 2.8829 | 30.99 | 2 | 219.6 | 5.0 |
| 0 0 5 | 2.8524 | 31.34 | 2 | 281.8 | 8.0 |
| 2 1 −2 | 2.8438 | 31.43 | 2 | 167.4 | 2.8 |
| −2 1 2 | 2.8268 | 31.63 | 2 | 202.7 | 4.0 |
| 2 0 3 | 2.8095 | 31.83 | 2 | 157.5 | 2.4 |
| 1 1 −4 | 2.7835 | 32.13 | 2 | 180.9 | 3.1 |
| 2 0 −3 | 2.7803 | 32.17 | 2 | 455.2 | 19.7 |
| 2 1 3 | 2.7609 | 32.40 | 2 | 353.4 | 11.7 |
| 1 −1 4 | 2.7323 | 32.75 | 2 | 300.9 | 8.3 |
| −1 2 3 | 2.7216 | 32.88 | 2 | 192.2 | 3.3 |
| 2 −1 2 | 2.7196 | 32.91 | 2 | 204.5 | 3.8 |
| 0 2 4 | 2.7196 | 32.91 | 2 | 707.0 | 45.2 |
| 1 −2 2 | 2.6830 | 33.37 | 2 | 431.1 | 16.3 |
| 0 2 −3 | 2.6514 | 33.78 | 2 | 286.7 | 7.0 |
| 1 0 5 | 2.6469 | 33.84 | 2 | 345.7 | 10.2 |
| 1 0 −5 | 2.6264 | 34.11 | 2 | 196.0 | 3.2 |
| 1 2 4 | 2.5942 | 34.55 | 2 | 237.8 | 4.6 |
| 2 2 1 | 2.5887 | 34.62 | 2 | 400.0 | 13.0 |
| 2 2 0 | 2.5762 | 34.80 | 2 | 415.6 | 13.8 |
| −1 1 5 | 2.5519 | 35.14 | 2 | 258.7 | 5.3 |
| 1 2 −3 | 2.5222 | 35.57 | 2 | 253.6 | 4.9 |
| 2 0 4 | 2.4949 | 35.97 | 2 | 330.5 | 8.1 |
| 2 2 −1 | 2.4848 | 36.12 | 2 | 206.1 | 3.1 |
| 2 1 4 | 2.4830 | 36.15 | 2 | 227.0 | 3.8 |
| 2 0 −4 | 2.4676 | 36.38 | 2 | 353.1 | 9.1 |
| 0 2 5 | 2.4005 | 37.43 | 2 | 195.6 | 2.6 |
| −2 2 1 | 2.3783 | 37.80 | 2 | 418.9 | 11.7 |
| −2 1 4 | 2.3628 | 38.05 | 2 | 257.6 | 4.4 |
| 0 3 2 | 2.3413 | 38.42 | 2 | 221.1 | 3.2 |
| 0 2 −4 | 2.3403 | 38.43 | 2 | 313.4 | 6.3 |
| 2 2 −2 | 2.3371 | 38.49 | 2 | 247.7 | 3.9 |
| −2 2 2 | 2.3182 | 38.81 | 2 | 326.4 | 6.7 |
| 1 2 5 | 2.3144 | 38.88 | 2 | 193.5 | 2.4 |
| 2 −2 1 | 2.3079 | 39.00 | 2 | 280.3 | 4.9 |
| 1 0 6 | 2.2553 | 39.94 | 2 | 411.8 | 10.0 |
| 1 2 −4 | 2.2487 | 40.06 | 2 | 451.6 | 12.0 |
| 3 1 1 | 2.2369 | 40.28 | 2 | 237.0 | 3.3 |
| 2 2 4 | 2.2148 | 40.71 | 2 | 390.0 | 8.6 |
| 2 0 5 | 2.2116 | 40.77 | 2 | 352.3 | 7.0 |
| −1 1 6 | 2.2092 | 40.81 | 2 | 369.0 | 7.7 |
| −2 2 3 | 2.2077 | 40.84 | 2 | 240.0 | 3.2 |
| −1 3 1 | 2.1940 | 41.11 | 2 | 205.2 | 2.3 |
| 2 −2 2 | 2.1928 | 41.13 | 2 | 261.3 | 3.8 |
| 2 0 −5 | 2.1878 | 41.23 | 2 | 202.1 | 2.3 |
| 1 −3 0 | 2.1745 | 41.49 | 2 | 215.8 | 2.5 |
| −1 3 2 | 2.1626 | 41.73 | 2 | 207.7 | 2.3 |
| 3 −1 0 | 2.1390 | 42.22 | 2 | 266.2 | 3.7 |
| −2 1 5 | 2.1279 | 42.45 | 2 | 281.6 | 4.1 |
| 3 1 −2 | 2.1059 | 42.91 | 2 | 406.0 | 8.3 |
| 3 −1 1 | 2.1045 | 42.94 | 2 | 361.5 | 6.6 |
| 3 1 3 | 2.0765 | 43.55 | 2 | 216.0 | 2.3 |
| 0 2 −5 | 2.0728 | 43.63 | 2 | 244.0 | 2.9 |
| 1 3 4 | 2.0686 | 43.73 | 2 | 268.8 | 3.5 |
| −2 2 4 | 2.0667 | 43.77 | 2 | 282.8 | 3.9 |
| 2 −2 3 | 2.0497 | 44.15 | 2 | 279.9 | 3.7 |
| 2 2 5 | 2.0339 | 44.51 | 2 | 489.7 | 11.1 |
| 3 −1 2 | 2.0294 | 44.62 | 2 | 300.6 | 4.2 |
| 3 2 1 | 2.0119 | 45.02 | 2 | 222.5 | 2.2 |
| 1 −3 2 | 2.0062 | 45.16 | 2 | 327.3 | 4.8 |
| 2 2 −4 | 1.9810 | 45.76 | 2 | 454.4 | 9.0 |
| 1 1 7 | 1.9753 | 45.90 | 2 | 290.8 | 3.7 |
| 1 0 7 | 1.9601 | 46.28 | 2 | 261.8 | 2.9 |
| 1 0 −7 | 1.9484 | 46.58 | 2 | 247.5 | 2.6 |
| 2 −2 4 | 1.8969 | 47.92 | 2 | 322.6 | 4.1 |
| 0 2 7 | 1.8909 | 48.08 | 2 | 264.4 | 2.7 |
| 3 2 −2 | 1.8845 | 48.25 | 2 | 251.8 | 2.4 |
| 0 2 −6 | 1.8482 | 49.26 | 2 | 301.1 | 3.3 |
| 2 1 −6 | 1.8424 | 49.43 | 2 | 242.0 | 2.1 |
| 0 3 −4 | 1.8420 | 49.44 | 2 | 280.1 | 2.9 |
| 2 2 −5 | 1.8094 | 50.39 | 2 | 249.3 | 2.2 |
| 3 0 5 | 1.8017 | 50.62 | 2 | 286.9 | 2.9 |
| 3 2 −3 | 1.7881 | 51.03 | 2 | 284.7 | 2.8 |
| 0 4 1 | 1.7845 | 51.14 | 2 | 314.0 | 3.3 |
| 0 4 2 | 1.7763 | 51.40 | 2 | 444.0 | 6.6 |
| 1 4 1 | 1.7639 | 51.79 | 2 | 311.1 | 3.2 |
| −2 2 6 | 1.7637 | 51.80 | 2 | 475.4 | 7.4 |
| 2 0 7 | 1.7635 | 51.80 | 2 | 317.3 | 3.3 |
| 2 −2 5 | 1.7470 | 52.33 | 2 | 325.7 | 3.4 |
| 1 0 −8 | 1.7216 | 53.16 | 2 | 445.7 | 6.2 |
| 3 3 2 | 1.7161 | 53.34 | 2 | 407.7 | 5.1 |
| 4 0 −1 | 1.7126 | 53.46 | 2 | 357.4 | 3.9 |
| 4 1 1 | 1.7077 | 53.62 | 2 | 346.6 | 3.7 |
| 0 2 8 | 1.6964 | 54.01 | 2 | 499.0 | 7.4 |
| −1 4 2 | 1.6863 | 54.36 | 2 | 279.7 | 2.3 |
| 0 2 −7 | 1.6607 | 55.27 | 2 | 294.1 | 2.5 |
| 0 4 −2 | 1.6568 | 55.41 | 2 | 399.9 | 4.5 |
| 1 3 7 | 1.6471 | 55.77 | 2 | 275.3 | 2.1 |
| 3 3 −2 | 1.6270 | 56.52 | 2 | 286.5 | 2.2 |
| 2 4 0 | 1.6264 | 56.54 | 2 | 447.5 | 5.4 |
| −3 1 6 | 1.6184 | 56.85 | 2 | 301.7 | 2.4 |
| 4 0 −3 | 1.6179 | 56.87 | 2 | 303.5 | 2.4 |
| 4 2 1 | 1.6079 | 57.25 | 2 | 381.7 | 3.8 |
| 2 4 −1 | 1.5906 | 57.93 | 2 | 297.5 | 2.3 |
| 3 1 −6 | 1.5864 | 58.10 | 2 | 335.6 | 2.9 |
| 0 0 9 | 1.5847 | 58.17 | 2 | 326.2 | 2.7 |
| 3 −3 0 | 1.5830 | 58.24 | 2 | 333.8 | 2.8 |
| 0 4 −3 | 1.5797 | 58.37 | 2 | 309.0 | 2.4 |
| 2 4 4 | 1.5665 | 58.91 | 2 | 396.9 | 3.9 |
| 4 0 4 | 1.5613 | 59.12 | 2 | 356.6 | 3.1 |
| 0 4 6 | 1.5306 | 60.43 | 2 | 387.1 | 3.5 |
| −4 2 1 | 1.5043 | 61.60 | 2 | 371.9 | 3.1 |
| 4 0 −5 | 1.4704 | 63.18 | 2 | 341.3 | 2.4 |
| 4 2 5 | 1.4471 | 64.32 | 2 | 404.9 | 3.3 |
| 2 0 −9 | 1.4344 | 64.96 | 2 | 359.8 | 2.6 |
| 2 2 9 | 1.4263 | 65.38 | 2 | 335.0 | 2.2 |
| −2 4 5 | 1.4180 | 65.81 | 2 | 342.5 | 2.3 |
| 4 −2 3 | 1.4123 | 66.11 | 2 | 445.5 | 3.8 |
| 2 4 −4 | 1.4060 | 66.44 | 2 | 333.7 | 2.1 |

### Limits

As a test, six supercells were drawn from the harmonic phonons' own distribution of displacements, with zero-point motion. This is the rms force that the harmonic constants miss in them, as a share of the whole, at the first of 100, 300 and 600 K where it passes 40%. A large share need not shift an element's mean frequency much.

| T (K) | All atoms of S52 | V | Sr | Po |
| --- | --- | --- | --- | --- |
| 300 | 41% | 49% | 37% | 33% |

Texture, absorption, anomalous scattering and diffuse scattering are left out. The peaks' angles have no error bar, since PET-MAD's relaxed structure is too far from DFT's for their lines to be compared. For these phonons DFT's structure of S52 was relaxed afresh in PET-MAD, which changed it by 0.1% in volume and up to 0.33 Å in an atom's place. Only the thermal motion and expansion come from the result, which can differ from the search's structure too. With the force constants interpolated between the supercell's own wave vectors, S52 has imaginary modes down to 0.08i THz, which are left out of any sum that meets them. At q = (0, 0, 1/3) in the conventional cell's reciprocal axes, interpolation gives 0.08i THz, and a supercell that holds that wave vector gives 0.16 THz. So that mode is an artefact of the interpolation. In S52 41% of the rms force at 300 K isn't harmonic, so its values at that temperature and above are rough. No separate long-range electric term is added to the phonons, so the splitting of longitudinal from transverse optical modes is missing at Γ and rough near it. No neutron scattering length is tabulated for Po in pymatgen, so there is no neutron pattern.

## Local structure and the atoms' vibrations of polymorph S52

The potential here is PET-MAD (pet-mad-s v1.6.0), an open one that learned r²SCAN and covers these elements. It has no spin–orbit coupling, and no bar covers that. Po is given a mass of 208.98, and the heat and damage of radioactive decay are left out.

Total scattering and X-ray absorption fine structure see distances between atoms, blurred by vibration. Neighbours tend to move together, so the blur is less than their separate motions would give. For two atoms joined by the unit vector d, the mean square relative displacement is σ² = d·U₁·d + d·U₂·d − 2⟨(d·u₁)(d·u₂)⟩, where U is an atom's own mean square displacement and the last term is summed over all the phonons with their phases.

### Polymorph S52

The phonons are PET-MAD's, from a supercell of 160 atoms and a mesh of 12×12×6 wave vectors. Distances are those of its static structure, with no thermal expansion.

#### Near contacts

Each row is a set of contacts that symmetry makes equal, in the first shell of its two elements. Two elements are listed if their shortest distance is within 1.25 times the larger of their nearest-neighbour distances. A shell ends at the widest gap in their distances that begins within 1.35 times the shortest. σ² is in Å². The last column is the share of the two atoms' separate motion at 300 K that their moving together removes.

| Pair | Length (Å) | In the primitive cell | σ² at 20 K | σ² at 100 K | σ² at 200 K | σ² at 300 K | σ² at 450 K | σ² at 600 K | Correlation |
| --- | --- | --- | --- | --- | --- | --- | --- | --- | --- |
| V–V | 2.254 | 1 | 0.0031 | 0.0040 | 0.0061 | 0.0085 | 0.0124 | 0.0163 | 75% |
| V–V | 2.382 | 1 | 0.0042 | 0.0066 | 0.0110 | 0.0159 | 0.0235 | 0.0311 | 42% |
| V–V | 2.557 | 1 | 0.0065 | 0.0139 | 0.0256 | 0.0378 | 0.0562 | 0.0748 | 6% |
| V–V | 2.760 | 1 | 0.0038 | 0.0057 | 0.0094 | 0.0135 | 0.0198 | 0.0262 | 47% |
| V–V | 2.792 | 1 | 0.0043 | 0.0069 | 0.0118 | 0.0171 | 0.0252 | 0.0334 | 34% |
| V–V | 2.916 | 1 | 0.0039 | 0.0056 | 0.0092 | 0.0131 | 0.0192 | 0.0254 | 48% |
| V–Po | 2.664 | 1 | 0.0019 | 0.0023 | 0.0033 | 0.0046 | 0.0066 | 0.0087 | 86% |
| V–Po | 2.687 | 1 | 0.0020 | 0.0024 | 0.0035 | 0.0048 | 0.0070 | 0.0092 | 81% |
| V–Po | 2.712 | 1 | 0.0022 | 0.0028 | 0.0044 | 0.0063 | 0.0091 | 0.0120 | 77% |
| V–Po | 2.713 | 1 | 0.0024 | 0.0036 | 0.0059 | 0.0084 | 0.0124 | 0.0164 | 75% |
| V–Po | 2.717 | 1 | 0.0021 | 0.0027 | 0.0041 | 0.0058 | 0.0084 | 0.0111 | 82% |
| V–Po | 2.746 | 1 | 0.0026 | 0.0037 | 0.0061 | 0.0087 | 0.0128 | 0.0170 | 72% |
| V–Po | 2.751 | 1 | 0.0026 | 0.0044 | 0.0076 | 0.0110 | 0.0163 | 0.0216 | 67% |
| V–Po | 2.759 | 1 | 0.0021 | 0.0027 | 0.0041 | 0.0057 | 0.0083 | 0.0109 | 81% |
| V–Po | 2.761 | 1 | 0.0022 | 0.0029 | 0.0045 | 0.0063 | 0.0092 | 0.0122 | 77% |
| V–Po | 2.767 | 1 | 0.0022 | 0.0029 | 0.0045 | 0.0064 | 0.0093 | 0.0122 | 81% |
| V–Po | 2.774 | 1 | 0.0022 | 0.0028 | 0.0044 | 0.0062 | 0.0091 | 0.0120 | 82% |
| V–Po | 2.785 | 1 | 0.0023 | 0.0029 | 0.0046 | 0.0065 | 0.0095 | 0.0125 | 73% |
| V–Po | 2.818 | 1 | 0.0024 | 0.0032 | 0.0051 | 0.0072 | 0.0106 | 0.0140 | 70% |
| V–Po | 2.825 | 1 | 0.0024 | 0.0034 | 0.0055 | 0.0079 | 0.0116 | 0.0153 | 73% |
| V–Po | 2.832 | 1 | 0.0024 | 0.0033 | 0.0054 | 0.0077 | 0.0113 | 0.0150 | 69% |
| V–Po | 2.838 | 1 | 0.0024 | 0.0035 | 0.0057 | 0.0081 | 0.0119 | 0.0158 | 76% |
| V–Po | 2.843 | 1 | 0.0025 | 0.0036 | 0.0060 | 0.0086 | 0.0126 | 0.0167 | 69% |
| V–Po | 2.857 | 1 | 0.0026 | 0.0040 | 0.0068 | 0.0098 | 0.0144 | 0.0191 | 73% |
| V–Po | 2.919 | 1 | 0.0026 | 0.0037 | 0.0061 | 0.0087 | 0.0128 | 0.0169 | 72% |
| V–Po | 2.943 | 1 | 0.0027 | 0.0039 | 0.0065 | 0.0094 | 0.0139 | 0.0184 | 71% |
| V–Po | 3.031 | 1 | 0.0043 | 0.0090 | 0.0166 | 0.0244 | 0.0364 | 0.0484 | 38% |
| V–Po | 3.041 | 1 | 0.0034 | 0.0064 | 0.0115 | 0.0169 | 0.0250 | 0.0333 | 45% |
| Sr–Po | 3.290 | 1 | 0.0026 | 0.0041 | 0.0072 | 0.0105 | 0.0156 | 0.0207 | 79% |
| Sr–Po | 3.326 | 1 | 0.0027 | 0.0045 | 0.0081 | 0.0119 | 0.0177 | 0.0235 | 78% |
| Sr–Po | 3.352 | 1 | 0.0029 | 0.0050 | 0.0090 | 0.0132 | 0.0197 | 0.0262 | 75% |
| Sr–Po | 3.386 | 1 | 0.0028 | 0.0050 | 0.0091 | 0.0134 | 0.0199 | 0.0264 | 61% |
| Sr–Po | 3.388 | 1 | 0.0030 | 0.0053 | 0.0096 | 0.0141 | 0.0210 | 0.0279 | 66% |
| Sr–Po | 3.394 | 1 | 0.0028 | 0.0050 | 0.0090 | 0.0133 | 0.0197 | 0.0262 | 63% |
| Sr–Po | 3.401 | 1 | 0.0029 | 0.0052 | 0.0095 | 0.0140 | 0.0208 | 0.0277 | 62% |
| Sr–Po | 3.402 | 1 | 0.0029 | 0.0051 | 0.0092 | 0.0135 | 0.0201 | 0.0267 | 63% |
| Sr–Po | 3.434 | 1 | 0.0030 | 0.0056 | 0.0103 | 0.0152 | 0.0227 | 0.0301 | 58% |
| Sr–Po | 3.436 | 1 | 0.0031 | 0.0058 | 0.0107 | 0.0158 | 0.0235 | 0.0313 | 58% |
| Sr–Po | 3.446 | 1 | 0.0030 | 0.0058 | 0.0107 | 0.0157 | 0.0234 | 0.0312 | 57% |
| Sr–Po | 3.459 | 1 | 0.0031 | 0.0060 | 0.0111 | 0.0163 | 0.0243 | 0.0323 | 53% |
| Sr–Po | 3.479 | 1 | 0.0037 | 0.0076 | 0.0143 | 0.0211 | 0.0315 | 0.0419 | 54% |
| Sr–Po | 3.499 | 1 | 0.0039 | 0.0083 | 0.0157 | 0.0233 | 0.0347 | 0.0462 | 50% |
| Sr–Po | 3.518 | 1 | 0.0038 | 0.0082 | 0.0154 | 0.0228 | 0.0341 | 0.0454 | 53% |
| Sr–Po | 3.537 | 1 | 0.0040 | 0.0091 | 0.0172 | 0.0255 | 0.0380 | 0.0506 | 47% |
| Sr–Po | 3.573 | 1 | 0.0043 | 0.0103 | 0.0197 | 0.0292 | 0.0436 | 0.0581 | 39% |
| Sr–Po | 3.583 | 1 | 0.0034 | 0.0076 | 0.0143 | 0.0212 | 0.0316 | 0.0420 | 45% |
| Sr–Po | 3.593 | 1 | 0.0043 | 0.0104 | 0.0199 | 0.0296 | 0.0442 | 0.0588 | 38% |
| Sr–Po | 3.616 | 1 | 0.0045 | 0.0111 | 0.0212 | 0.0315 | 0.0471 | 0.0628 | 33% |
| Sr–Po | 3.634 | 1 | 0.0045 | 0.0113 | 0.0217 | 0.0323 | 0.0483 | 0.0644 | 30% |
| Sr–Po | 3.662 | 1 | 0.0038 | 0.0090 | 0.0170 | 0.0253 | 0.0378 | 0.0503 | 35% |
| Sr–Po | 3.768 | 1 | 0.0044 | 0.0117 | 0.0224 | 0.0333 | 0.0497 | 0.0662 | 18% |
| Sr–Po | 3.886 | 1 | 0.0040 | 0.0102 | 0.0194 | 0.0289 | 0.0431 | 0.0574 | 27% |
| Sr–Po | 3.904 | 1 | 0.0043 | 0.0113 | 0.0217 | 0.0322 | 0.0482 | 0.0642 | 22% |
| Sr–Po | 4.077 | 1 | 0.0050 | 0.0143 | 0.0277 | 0.0413 | 0.0617 | 0.0822 | 10% |
| Sr–Po | 4.263 | 1 | 0.0048 | 0.0136 | 0.0262 | 0.0390 | 0.0583 | 0.0777 | 15% |
| Po–Po | 3.138 | 1 | 0.0019 | 0.0037 | 0.0069 | 0.0102 | 0.0152 | 0.0203 | 78% |
| Po–Po | 3.240 | 1 | 0.0025 | 0.0058 | 0.0111 | 0.0165 | 0.0247 | 0.0328 | 62% |
| Po–Po | 3.351 | 1 | 0.0025 | 0.0060 | 0.0114 | 0.0170 | 0.0254 | 0.0338 | 52% |

Where a shell is narrow, a measurement sees its thermal σ² and the static variance of its lengths added together. By kind, and split at any gap of over 0.2 Å, these are:

| Pair | Contacts in the primitive cell | Mean length (Å) | Static variance (Å²) | Thermal σ² at 20 K (Å²) | At 300 K | Range of lengths (Å) | Range of σ² at 300 K |
| --- | --- | --- | --- | --- | --- | --- | --- |
| V–V from 2.25 Å | 3 | 2.398 | 0.0154 | 0.0046 | 0.0208 | 2.254 to 2.557 | 0.0085 to 0.0378 |
| V–V from 2.76 Å | 3 | 2.823 | 0.0045 | 0.0040 | 0.0146 | 2.760 to 2.916 | 0.0131 to 0.0171 |
| V–Po | 22 | 2.808 | 0.0099 | 0.0025 | 0.0086 | 2.664 to 3.041 | 0.0046 to 0.0244 |
| Sr–Po | 27 | 3.567 | 0.0528 | 0.0036 | 0.0224 | 3.290 to 4.263 | 0.0105 to 0.0413 |
| Po–Po | 3 | 3.243 | 0.0076 | 0.0023 | 0.0146 | 3.138 to 3.351 | 0.0102 to 0.0170 |

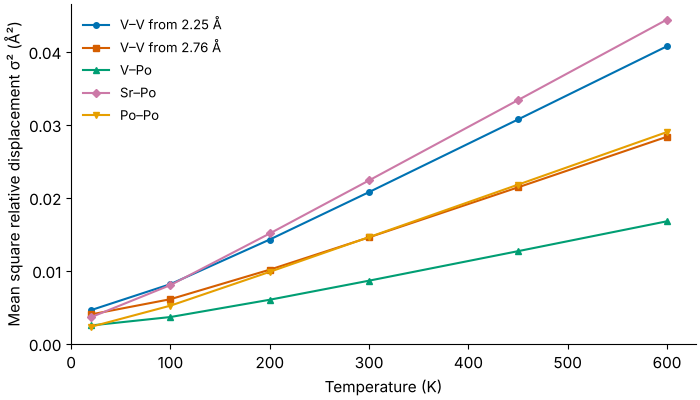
The mean σ² of each kind of near contact in S52. A stiff bond has a small value that rises slowly.

#### Pair distribution

Every pair within 13.5 Å adds a Gaussian of variance σ² at its distance. With ρᵢⱼ(r) the pairs of two elements per Å and per atom, each counted from both of its atoms, ρ the atoms per Å³ and w an element's weight, G(r) = Σ wᵢ·wⱼ·ρᵢⱼ(r)/(⟨w⟩²·r) − 4πr·ρ. Here ρ = 1/34.718. For X-rays w is taken as the atomic number. At 300 K, in 1/Å²:

| r (Å) | X-rays |
| --- | --- |
| 1.20 | −0.43 |
| 1.30 | −0.47 |
| 1.40 | −0.51 |
| 1.50 | −0.54 |
| 1.60 | −0.58 |
| 1.70 | −0.62 |
| 1.80 | −0.65 |
| 1.90 | −0.69 |
| 2.00 | −0.72 |
| 2.10 | −0.75 |
| 2.20 | −0.76 |
| 2.30 | −0.79 |
| 2.40 | −0.83 |
| 2.50 | −0.85 |
| 2.60 | −0.57 |
| 2.70 | 0.14 |
| 2.80 | 0.27 |
| 2.90 | −0.28 |
| 3.00 | −0.64 |
| 3.10 | −0.58 |
| 3.20 | −0.29 |
| 3.30 | 0.17 |
| 3.40 | 0.62 |
| 3.50 | 0.89 |
| 3.60 | 1.19 |
| 3.70 | 1.57 |
| 3.80 | 1.70 |
| 3.90 | 1.37 |
| 4.00 | 0.77 |
| 4.10 | 0.20 |
| 4.20 | −0.16 |
| 4.30 | −0.37 |
| 4.40 | −0.42 |
| 4.50 | −0.21 |
| 4.60 | 0.14 |
| 4.70 | 0.33 |
| 4.80 | 0.30 |
| 4.90 | 0.07 |
| 5.00 | −0.20 |
| 5.10 | −0.37 |
| 5.20 | −0.48 |
| 5.30 | −0.47 |
| 5.40 | −0.18 |
| 5.50 | 0.11 |
| 5.60 | −0.11 |
| 5.70 | −0.47 |
| 5.80 | −0.56 |
| 5.90 | −0.49 |
| 6.00 | −0.45 |
| 6.10 | −0.44 |
| 6.20 | −0.38 |
| 6.30 | −0.28 |
| 6.40 | −0.18 |
| 6.50 | −0.04 |
| 6.60 | 0.16 |
| 6.70 | 0.49 |
| 6.80 | 0.84 |
| 6.90 | 0.99 |
| 7.00 | 0.95 |
| 7.10 | 0.80 |
| 7.20 | 0.44 |
| 7.30 | −0.01 |
| 7.40 | −0.26 |
| 7.50 | −0.30 |
| 7.60 | −0.30 |
| 7.70 | −0.33 |
| 7.80 | −0.36 |
| 7.90 | −0.28 |
| 8.00 | −0.09 |

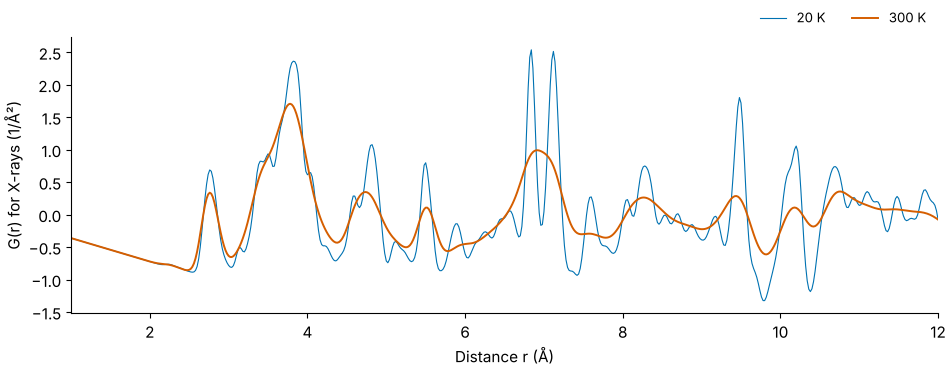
The reduced pair distribution function of S52 at 20 and 300 K, weighted for X-rays. The peaks' widths come from harmonic vibration alone, with no instrument's blur.

#### Kinetic energies and isotopes

An atom's kinetic energy K is half of its share of every mode's energy, and its mean force constant is its mass times its mean square angular frequency. K exceeds the classical 3kT/2 by an amount that, when hot, goes as the force constant over the mass, so among one element's sites the stiffest draws the heavy isotopes most. Modes too soft to count elsewhere are given their classical energy here. For a nominal isotope one unit heavier than the element's mean mass m, whether or not it has one, ln β = (K/kT − 3/2)/(m + 1), to first order in the mass. For the first site below at 300 K that is (41.731/25.852 − 1.5)/(50.94 + 1) = 2.20×10⁻³. Between two phases at equilibrium the difference of their 1000 ln β is the vibrational part of the fractionation, per thousand. In the heaviest elements the nucleus's size matters more.

| Element | Atoms | Nearest neighbour (Å) | K at 20 K (meV) | K at 300 K | K at 600 K | Force constant (N/m) | 1000 ln β at 300 K | At 600 K |
| --- | --- | --- | --- | --- | --- | --- | --- | --- |
| V | 1 | 2.382 | 17.813 | 41.731 | 79.053 | 122 | 2.20 | 0.56 |
| V | 1 | 2.712 | 18.387 | 41.803 | 79.088 | 124 | 2.25 | 0.57 |
| V | 1 | 2.254 | 18.184 | 41.835 | 79.107 | 126 | 2.28 | 0.58 |
| V | 1 | 2.254 | 16.699 | 41.423 | 78.897 | 109 | 1.97 | 0.50 |
| Sr | 1 | 3.290 | 8.179 | 39.401 | 77.869 | 43 | 0.27 | 0.07 |
| Sr | 1 | 3.386 | 8.249 | 39.400 | 77.868 | 43 | 0.27 | 0.07 |
| Sr | 1 | 3.352 | 8.135 | 39.391 | 77.864 | 43 | 0.27 | 0.07 |
| Sr | 1 | 3.326 | 8.328 | 39.419 | 77.878 | 45 | 0.28 | 0.07 |
| Po | 1 | 2.717 | 7.265 | 39.355 | 77.846 | 96 | not calculated | not calculated |
| Po | 1 | 2.759 | 7.331 | 39.332 | 77.835 | 93 | not calculated | not calculated |
| Po | 1 | 2.838 | 6.496 | 39.198 | 77.767 | 70 | not calculated | not calculated |
| Po | 1 | 2.713 | 6.189 | 39.190 | 77.763 | 69 | not calculated | not calculated |
| Po | 1 | 2.712 | 6.578 | 39.207 | 77.772 | 72 | not calculated | not calculated |
| Po | 1 | 2.746 | 7.732 | 39.380 | 77.859 | 100 | not calculated | not calculated |
| Po | 1 | 2.687 | 7.371 | 39.345 | 77.841 | 95 | not calculated | not calculated |
| Po | 1 | 2.664 | 7.358 | 39.369 | 77.854 | 99 | not calculated | not calculated |
| Po | 1 | 3.290 | 5.741 | 39.082 | 77.708 | 50 | not calculated | not calculated |
| Po | 1 | 3.388 | 5.611 | 39.059 | 77.697 | 47 | not calculated | not calculated |
| Po | 1 | 3.352 | 5.428 | 39.041 | 77.688 | 44 | not calculated | not calculated |
| Po | 1 | 3.326 | 5.463 | 39.049 | 77.692 | 45 | not calculated | not calculated |

### Limits

As a test, six supercells were drawn from the harmonic phonons' own distribution of displacements, with zero-point motion. This is the rms force that the harmonic constants miss in them, as a share of the whole, at the first of 100, 300 and 600 K where it passes 40%. A large share need not shift an element's mean frequency much.

| T (K) | All atoms of S52 | V | Sr | Po |
| --- | --- | --- | --- | --- |
| 300 | 41% | 49% | 37% | 33% |

The motion is harmonic, so the peaks are symmetric. These values have no error bar of their own. For these phonons DFT's structure of S52 was relaxed afresh in PET-MAD, which changed it by 0.1% in volume and up to 0.33 Å in an atom's place. The phonons are those of the result, which can differ from the search's structure too. With the force constants interpolated between the supercell's own wave vectors, S52 has imaginary modes down to 0.08i THz, which are left out of any sum that meets them. At q = (0, 0, 1/3) in the conventional cell's reciprocal axes, interpolation gives 0.08i THz, and a supercell that holds that wave vector gives 0.16 THz. So that mode is an artefact of the interpolation. The potential has no spins, so magnetic order, its heat capacity and its coupling to the lattice are left out. In S52 41% of the rms force at 300 K isn't harmonic, so its values at that temperature and above are rough. No separate long-range electric term is added to the phonons, so the splitting of longitudinal from transverse optical modes is missing at Γ and rough near it. No neutron scattering length is tabulated for Po in pymatgen, so no G(r) is given for neutrons.
